# Simulated properties of Co3Mo5F26, polymorph S73

The nominal charges in Co3Mo5F26 are Co +2, Mo +4 and F -1. A structure search gave the polymorphs and their orderings their names. “The learned potential” is the interatomic potential of that search. Our DFT code, like VASP, is a plane-wave DFT code. These logs supplement a report on the compound, whose other calculations supply the inputs that aren't derived here.

S73, an ordered state, as relaxed in r²SCAN+rVV10 with no U, in fractional coordinates:
P1; a 7.543, b 7.546, c 7.562, α 82.7, β 88.5, γ 82.3
Co 0.613 0.509 0.002
Co 0.581 0.009 0.514
Co 0.096 0.526 0.466
Mo 0.051 0.951 0.033
Mo 0.125 0.443 0.982
Mo 0.597 0.506 0.504
Mo 0.083 0.018 0.515
Mo 0.534 0.021 0.015
F 0.356 0.528 0.922
F 0.002 0.221 0.951
F 0.623 0.243 0.069
F 0.173 0.765 0.512
F 0.829 0.583 0.447
F 0.613 0.941 0.265
F 0.506 0.091 0.752
F 0.534 0.755 0.575
F 0.184 0.440 0.239
F 0.309 0.212 0.019
F 0.071 0.718 0.926
F 0.359 0.439 0.544
F 0.874 0.499 0.063
F 0.060 0.484 0.728
F 0.798 0.985 0.946
F 0.999 0.778 0.224
F 0.154 0.992 0.777
F 0.017 0.085 0.252
F 0.656 0.253 0.443
F 0.313 0.896 0.103
F 0.009 0.268 0.519
F 0.851 0.947 0.582
F 0.318 0.073 0.442
F 0.583 0.777 0.945
F 0.541 0.569 0.252
F 0.669 0.441 0.751
Co has 6 F at 1.98–2.12 Å; Mo has 6 or 7 F at 1.89–2.08 Å.
By those neighbours, no two Co share an anion; the Mo polyhedra share corners with one another and form isolated groups and a three-dimensional network. All the bonds between cations and anions together form a three-dimensional network.

A calculation below may use another cell or other axes, or relax the structure again.

## Magnetism of Co3Mo5F26, polymorph S73

These runs look for the magnetic ground state. They fix a Hubbard U, try several fillings of the open shells, and go on to compare spin orders where there are any to compare.

Starting structure, polymorph S73, as r²SCAN+rVV10 relaxed it
atoms  volume (Å³ an atom)
34     12.442

Our DFT code, linear response in r²SCAN+U, polymorph S73, in a first state, with U in = Co 4.0 eV, Mo 4.0 eV, cell repeated 1×1×1
Crystal: 34 atoms, lattice volume = 423.031 Å³
Co (atom 26 and its equivalents): n₀ = 7.1391, χ₀ = -0.0345 eV⁻¹, χ = -0.0301 eV⁻¹, U = 4.194 eV
Co (atom 27 and its equivalents): n₀ = 7.1420, χ₀ = -0.0335 eV⁻¹, χ = -0.0296 eV⁻¹, U = 3.997 eV
Co (atom 28 and its equivalents): n₀ = 7.1347, χ₀ = -0.0332 eV⁻¹, χ = -0.0292 eV⁻¹, U = 4.104 eV
Mo (atom 29 and its equivalents): n₀ = 3.6800, χ₀ = -0.2354 eV⁻¹, χ = -0.1394 eV⁻¹, U = 2.924 eV
Mo (atom 30 and its equivalents): n₀ = 3.6506, χ₀ = -0.2342 eV⁻¹, χ = -0.1407 eV⁻¹, U = 2.833 eV
Mo (atom 31 and its equivalents): n₀ = 3.6679, χ₀ = -0.2361 eV⁻¹, χ = -0.1428 eV⁻¹, U = 2.764 eV
Mo (atom 32 and its equivalents): n₀ = 3.6781, χ₀ = -0.2390 eV⁻¹, χ = -0.1419 eV⁻¹, U = 2.860 eV
Mo (atom 33 and its equivalents): n₀ = 3.6542, χ₀ = -0.2354 eV⁻¹, χ = -0.1411 eV⁻¹, U = 2.837 eV

Our DFT code, linear response in r²SCAN+U, polymorph S73, in the lowest state of the search below, with U in = Co 4.1 eV, Mo 2.84 eV, cell repeated 1×1×1
Crystal: 34 atoms, lattice volume = 423.031 Å³
Co (atom 26 and its equivalents): n₀ = 7.1335, χ₀ = -0.0331 eV⁻¹, χ = -0.0290 eV⁻¹, U = 4.177 eV
Co (atom 27 and its equivalents): n₀ = 7.1366, χ₀ = -0.0328 eV⁻¹, χ = -0.0290 eV⁻¹, U = 4.002 eV
Co (atom 28 and its equivalents): n₀ = 7.1333, χ₀ = -0.0330 eV⁻¹, χ = -0.0291 eV⁻¹, U = 4.131 eV
Mo (atom 29 and its equivalents): n₀ = 3.7211, χ₀ = -0.2464 eV⁻¹, χ = -0.1429 eV⁻¹, U = 2.935 eV
Mo (atom 30 and its equivalents): n₀ = 3.6936, χ₀ = -0.2443 eV⁻¹, χ = -0.1443 eV⁻¹, U = 2.836 eV
Mo (atom 31 and its equivalents): n₀ = 3.7082, χ₀ = -0.2450 eV⁻¹, χ = -0.1462 eV⁻¹, U = 2.759 eV
Mo (atom 32 and its equivalents): n₀ = 3.7214, χ₀ = -0.2498 eV⁻¹, χ = -0.1457 eV⁻¹, U = 2.858 eV
Mo (atom 33 and its equivalents): n₀ = 3.6942, χ₀ = -0.2445 eV⁻¹, χ = -0.1446 eV⁻¹, U = 2.821 eV

U by element, polymorph S73. The U used comes from the state before the last search, as the mean over that element's sites, and the last column is how far it moves when recalculated in that search's lowest state
element  U used (eV)  from             change (eV)
Co       4.1          linear response  0.0
Mo       2.84         linear response  0.0

Occupation-matrix control in r²SCAN+U, polymorph S73, Co with 7 electrons: 12 of 12 starts converged (the shell has 10 high-spin fillings), and the lowest 10 are listed
start                            above lowest (eV an ion)  gap (eV)  moments (μB)
↑ z2 xz yz x2-y2 xy, ↓ z2 xz     0.0000                    1.69      Co |m| 2.65 to 2.65 Mo |m| 1.07 to 1.15
↑ z2 xz yz x2-y2 xy, ↓ z2 yz     0.0000                    1.69      Co |m| 2.65 to 2.65 Mo |m| 1.07 to 1.15
↑ z2 xz yz x2-y2 xy, ↓ x2-y2 xy  0.0035                    1.70      Co |m| 2.65 to 2.65 Mo |m| 1.07 to 1.15
↑ z2 xz yz x2-y2 xy, ↓ z2 x2-y2  0.0088                    1.70      Co |m| 2.65 to 2.65 Mo |m| 1.07 to 1.15
↑ z2 xz yz x2-y2 xy, ↓ xz xy     0.2412                    1.60      Co |m| 2.64 to 2.65 Mo |m| 1.07 to 1.15
↑ z2 xz yz x2-y2 xy, ↓ yz xy     0.2480                    1.58      Co |m| 2.64 to 2.65 Mo |m| 1.07 to 1.15
↑ z2 xz yz x2-y2 xy, ↓ xz yz     0.2668                    1.81      Co |m| 2.65 to 2.65 Mo |m| 1.07 to 1.15
↑ z2 xz yz x2-y2 xy, ↓ z2 xy     0.7016                    1.78      Co |m| 2.65 to 2.65 Mo |m| 1.06 to 1.14
↑ z2 xz yz x2-y2 xy, ↓ xz x2-y2  0.7114                    1.55      Co |m| 2.64 to 2.65 Mo |m| 1.06 to 1.15
↑ z2 xz yz x2-y2 xy, ↓ yz x2-y2  0.7502                    1.62      Co |m| 2.64 to 2.65 Mo |m| 1.06 to 1.14

Occupation-matrix control in r²SCAN+U, polymorph S73, Mo with 2 electrons: 12 of 12 starts converged (the shell has 10 high-spin fillings), and the lowest 10 are listed
start               above lowest (eV an ion)  gap (eV)  moments (μB)
↑ xz yz, ↓ none     0.0000                    1.69      Co |m| 2.65 to 2.65 Mo |m| 1.07 to 1.15
↑ xz xy, ↓ none     0.0000                    1.69      Co |m| 2.65 to 2.65 Mo |m| 1.07 to 1.15
↑ z2 xz, ↓ none     0.0000                    1.69      Co |m| 2.65 to 2.65 Mo |m| 1.07 to 1.15
↑ z2 yz, ↓ none     0.0000                    1.69      Co |m| 2.65 to 2.65 Mo |m| 1.07 to 1.15
↑ z2 xy, ↓ none     0.0000                    1.69      Co |m| 2.65 to 2.65 Mo |m| 1.07 to 1.15
↑ xz x2-y2, ↓ none  0.0000                    1.69      Co |m| 2.65 to 2.65 Mo |m| 1.07 to 1.15
↑ yz x2-y2, ↓ none  0.0000                    1.69      Co |m| 2.65 to 2.65 Mo |m| 1.07 to 1.15
↑ z2 x2-y2, ↓ none  0.0000                    1.69      Co |m| 2.65 to 2.65 Mo |m| 1.07 to 1.15
↑ x2-y2 xy, ↓ none  0.1375                    0.91      Co |m| 2.65 to 2.65 Mo |m| 1.06 to 1.15
↑ yz xy, ↓ none     0.1650                    0.88      F |m| 0.00 to 0.10 Co |m| 2.65 to 2.65 Mo |m| 1.06 to 1.15

U-ramping in r²SCAN+U, polymorph S73
share of U  E (eV)        gap (eV)
0           -61296.85621  0.404
0.1         -61295.64613  0.521
0.2         -61294.44969  0.649
0.4         -61292.09382  0.913
0.6         -61289.78282  1.177
0.8         -61287.51273  1.441
1           -61285.28076  1.7

The routes to the ground state at that U, polymorph S73. Each is named for its start, which the run is free to leave. The fillings tried have the nominal charge's count of electrons, or one within an electron of it. Where none of them beat the state that the search began with, an element's lowest filling is that state's
route                          E (eV)        gap (eV)  moments (μB)
lowest of all                  -61285.39225  1.747     Co +2.65,+2.64,+2.64 Mo -1.07,-1.11,-1.08,-1.05,-1.12
each element's lowest filling  -61285.33368  1.688     Co +2.65,+2.65,+2.65 Mo +1.07,+1.14,+1.10,+1.07,+1.15
Our code's search              -61285.39225  1.747     Co +2.65,+2.64,+2.64 Mo -1.07,-1.11,-1.08,-1.05,-1.12
U-ramping                      -61285.28076  1.7       Co +2.65,+2.65,+2.65 Mo +1.07,+1.13,+1.10,+1.07,+1.15

Unlike fillings after relaxation of the cell and atoms in r²SCAN+U+D4, polymorph S73. The spin orders are calculated on filling 1
state      atoms  volume (Å³ an atom)  space group  E (eV)        gap (eV)  moments (μB)
filling 1  34     12.78                P1           -61287.29084  1.768     Co +2.67,+2.66,+2.67 Mo +1.09,+1.14,+1.10,+1.07,+1.15
filling 2  34     12.816               P1           -61287.27595  1.776     Co +2.67,+2.67,+2.66 Mo +1.08,+1.14,+1.10,+1.07,+1.15
filling 3  34     12.785               P1           -61285.01473  2.025     Co +2.67,+2.66,+2.66 Mo +0.01,+0.01,+0.01,+0.01,+0.01

The same in HSE06+D4, polymorph S73
state      E (eV)        gap (eV)  moments (μB)
filling 1  -61188.96125  2.03      Co +2.67,+2.66,+2.66 Mo +1.08,+1.13,+1.10,+1.06,+1.15
filling 3  -61187.01895  2.147     Co +2.66,+2.65,+2.65 Mo +0.01,+0.01,+0.01,+0.01,+0.01

The primitive cell to which the supercells and wavevectors below refer, and its spins, polymorph S73
a =  -0.9728  -7.5630   0.0628  (Å; length 7.626)
b =  -7.5990  -0.0347  -0.1216  (Å; length 7.600)
c =  -0.8737  -0.0031  -7.5790  (Å; length 7.629)
element  fractional position   moment (μB)
Co       0.6120 0.5114 0.0030  +2.67
Co       0.5820 0.0102 0.5162  +2.67
Co       0.0938 0.5267 0.4622  +2.67
Mo       0.0525 0.9463 0.0332  +1.09
Mo       0.1247 0.4416 0.9814  +1.14
Mo       0.5953 0.5092 0.5045  +1.10
Mo       0.0822 0.0169 0.5171  +1.07
Mo       0.5343 0.0234 0.0139  +1.15

Collinear spin orders in r²SCAN+U, polymorph S73: the lowest 14 of 37, each against parallel spins in its own supercell (rows of the matrix on the primitive cell)
supercell    spins             above parallel (meV a primitive cell)  gap (eV)
200/010/001  ddudduduuuduudud  -46.784                                1.83
100/010/001  uuuddddd          -46.525                                1.82
100/020/001  duduuuddududdduu  -46.361                                1.87
100/010/001  uuuudddu          -41.753                                1.84
100/010/001  uddduuud          -37.240                                1.82
100/010/001  uuduudud          -37.023                                1.79
100/010/001  uuuudddd          -36.734                                1.84
100/010/001  udduuudd          -33.963                                1.84
100/010/001  uduudduu          -33.827                                1.82
100/010/001  uduuduuu          -33.516                                1.79
100/011/002  duudddddddduuudu  -32.976                                1.87
100/010/001  uuddudud          -32.963                                1.80
110/020/001  ddddudduduuuduuu  -32.158                                1.86
100/010/001  ududddud          -30.777                                1.82

The order that is called the lowest from here on, polymorph S73
ddudduduuuduudud in 200/010/001

The lowest order after its own relaxation in r²SCAN+U+D4, polymorph S73. A supercell has its own k-mesh, so this energy doesn't compare with the primitive cell's
state         atoms  volume (Å³ an atom)  space group  E (eV)         gap (eV)  moments (μB)
lowest order  68     12.732               P1           -122574.68397  1.827     Co -2.67,-2.65,+2.66,+2.67,+2.65,-2.66 Mo |m| 1.05 to 1.12



Our DFT code, the lowest of the runs with spin–orbit coupling, polymorph S73. Fully relativistic potentials give this energy a zero of its own.
r²SCAN+U gives a shell that isn't half full too little orbital moment, in an f shell by several times, so its orbital and total moments here are unreliable
Magnetization: |M| = 0.0000 μB,  M = (-0.0000, +0.0000, +0.0000) μB
E sigma→0 (E₀):  -122503.131477 eV
--- Hubbard shell moments (per corrected site; Tr N in electrons; μ in μ_B) ---
  shell 0 (Co): Tr N=7.1335  μ_S=(-0.1014, -2.0496, +1.9470)  μ_L=(-0.0010, -0.0667, +0.0621)  μ=(-0.1024, -2.1163, +2.0091)
  shell 1 (Co): Tr N=7.1375  μ_S=(-0.1012, -2.0479, +1.9456)  μ_L=(-0.0050, -0.0678, +0.0681)  μ=(-0.1062, -2.1158, +2.0137)
  shell 2 (Co): Tr N=7.1327  μ_S=(+0.1016, +2.0507, -1.9482)  μ_L=(+0.0027, +0.0678, -0.0694)  μ=(+0.1043, +2.1184, -2.0177)
  shell 3 (Mo): Tr N=3.7105  μ_S=(-0.0652, -1.3007, +1.2360)  μ_L=(+0.0076, +0.0269, -0.0777)  μ=(-0.0576, -1.2738, +1.1584)
  shell 4 (Mo): Tr N=3.6894  μ_S=(-0.0627, -1.2655, +1.2012)  μ_L=(+0.0105, +0.0891, -0.0407)  μ=(-0.0522, -1.1764, +1.1605)
  (the other shells' lines are left out)

Our DFT code, high-frequency dielectric response in HSE06, polymorph S73
The run left the spins that it started with, so it sets no share of exact exchange, and the final method is HSE06+D4.

On the structure relaxed in HSE06+D4, polymorph S73 (68 atoms, P1, 12.965 Å³ an atom). The gaps are between the points of a coarse k-mesh, and so are upper limits
method and order          E (eV)         gap (eV)  net moment (μB)  moments (μB)
HSE06+D4, lowest order    -122378.35263  2.044     0.0              Co -2.66,-2.65,+2.63,+2.66,+2.65,-2.63 Mo |m| 1.03 to 1.10
HSE06+D4, parallel spins  -122378.20241  2.021     38.0             Co +2.67,+2.66,+2.64,+2.67,+2.66,+2.64 Mo |m| 1.03 to 1.13

The lowest order's own cell after that relaxation, and its moments over 0.3 μB, polymorph S73
a =  -7.6125  -0.0048   0.0032  (Å; length 7.613)
b =  -0.7494  -0.0863  -7.6402  (Å; length 7.677)
c =  -1.8891 -15.1588  -0.0142  (Å; length 15.276)
element  fractional position   moment (μB)
Co       0.5123 0.0035 0.3088  -2.66
Co       0.0102 0.5128 0.2893  -2.65
Co       0.5093 0.4811 0.0491  +2.63
Mo       0.9499 0.0282 0.0229  -1.03
Mo       0.4404 0.9893 0.0653  -1.09
Mo       0.5077 0.5048 0.3005  +1.06
Mo       0.0110 0.5111 0.0392  -1.03
Mo       0.0267 0.0107 0.2665  +1.10
Co       0.5123 0.0035 0.8088  +2.66
Co       0.0102 0.5128 0.7893  +2.65
Co       0.5093 0.4811 0.5491  -2.63
Mo       0.9499 0.0282 0.5229  +1.03
Mo       0.4404 0.9893 0.5653  +1.09
Mo       0.5077 0.5048 0.8005  -1.06
Mo       0.0110 0.5111 0.5392  +1.03
Mo       0.0267 0.0107 0.7665  -1.10

### Limits

An order is the lowest only among the collinear ones that were tried, and on the one state of the open shells that they started from. Any temperature is for classical spins with fitted couplings. For an open f shell that isn't half filled, those leave out the shell's large anisotropy, and the temperature is no prediction.

## The Hubbard U of Co3Mo5F26, polymorph S73

Semilocal functionals spread the electrons of a partly filled d or f shell too far, because each electron partly repels itself. DFT+U adds a penalty on fractional occupations of that shell, and its strength U has to come from somewhere. Here it is calculated in two ways, in VASP 6.6.1 with r²SCAN.

The structure is polymorph S73. These are its lattice vectors in Å, and its atoms with their fractional coordinates:

```
   7.5447    0.0419    0.1067
   0.9724    7.4799    0.0085
   0.8533    0.0765    7.5135
1 F 0.4723 0.6443 0.0779
2 F 0.7791 0.9978 0.0486
3 F 0.7570 0.3768 0.9314
4 F 0.2353 0.8269 0.4884
5 F 0.4170 0.1706 0.5525
6 F 0.0591 0.3870 0.7349
7 F 0.9089 0.4941 0.2481
8 F 0.2451 0.4664 0.4254
9 F 0.5601 0.8156 0.7609
10 F 0.7880 0.6909 0.9808
11 F 0.2818 0.9294 0.0739
12 F 0.5609 0.6407 0.4559
13 F 0.5011 0.1259 0.9369
14 F 0.5157 0.9402 0.2723
15 F 0.0153 0.2025 0.0537
16 F 0.2222 0.0009 0.7762
17 F 0.0076 0.8462 0.2229
18 F 0.9145 0.9829 0.7478
19 F 0.7469 0.3441 0.5569
20 F 0.1041 0.6869 0.8970
21 F 0.7322 0.9909 0.4811
22 F 0.0532 0.1487 0.4182
23 F 0.9266 0.6815 0.5575
24 F 0.2232 0.4170 0.0555
25 F 0.4312 0.4594 0.7478
26 F 0.5586 0.3311 0.2486
27 Co 0.4910 0.3869 0.9977
28 Co 0.9909 0.4187 0.4856
29 Co 0.4743 0.9041 0.5335
30 Mo 0.0489 0.9488 0.9673
31 Mo 0.5569 0.8752 0.0182
32 Mo 0.4940 0.4033 0.4958
33 Mo 0.9824 0.9172 0.4853
34 Mo 0.9788 0.4657 0.9850
```

### The U that matches a hybrid functional

A hybrid functional removes part of the same self-interaction error as a U does, with no parameter for each element. So one way to fix U is to ask at which value r²SCAN+U leaves the same moment on the open shell as HSE06 does. That moment measures how far the shell's electrons are shared with its neighbours. All these runs have the cell of 34 atoms, a 2×2×2 k-mesh and a cutoff of 500 eV, so that they can be compared directly. The U has Dudarev's form, in which it stands for U − J, and is the same on every open shell. Every run starts from the orbitals at U = 4 eV, directly or through its neighbours in U, and is restarted if it doesn't settle, sometimes from free atoms. The inputs shown are excerpts, and the cycles shown are the last start's last. HSE06 has PRECFOCK = Fast. In the tables of moments, ion 27 is Co, ion 28 is Co, ion 29 is Co, ion 30 is Mo, ion 31 is Mo, ion 32 is Mo, ion 33 is Mo, ion 34 is Mo.

#### r²SCAN+U at U = 0 eV

```
DAV:  17    -0.344532518496E+03   -0.77167E-04   -0.17560E-04  5880   0.838E-02    0.661E-02
DAV:  18    -0.344532516921E+03    0.15751E-05   -0.42821E-05  4740   0.635E-02
   1 F= -.34453252E+03 E0= -.34453252E+03  d E =-.380886E-11  mag=    18.9998

 magnetization (x)
# of ion       s       p       d       f       tot
   27        0.009   0.009   2.712   0.000   2.730
   28        0.009   0.008   2.722   0.000   2.739
   29        0.008   0.009   2.715   0.000   2.732
   30        0.007  -0.003   1.566   0.002   1.572
   31        0.007  -0.002   1.546   0.002   1.553
   32        0.008  -0.003   1.537   0.003   1.545
   33        0.007  -0.003   1.538   0.003   1.544
   34        0.007  -0.002   1.565   0.002   1.573
```

| Spin | Highest filled level (eV) | Lowest empty level (eV) |
| --- | --- | --- |
| 1 | 3.0804 | 3.5025 |
| 2 | 2.7763 | 4.3099 |

The gap is 3.5025 − (3.0804) = 0.4221 eV.

#### r²SCAN+U at U = 2 eV

```
DAV:  14    -0.336550506081E+03   -0.16195E-03   -0.39909E-04  5280   0.198E-01    0.599E-02
DAV:  15    -0.336550497721E+03    0.83592E-05   -0.44767E-05  4680   0.732E-02
   1 F= -.33655050E+03 E0= -.33655050E+03  d E =-.520919E-93  mag=    19.0000

 magnetization (x)
# of ion       s       p       d       f       tot
   27        0.008   0.009   2.745   0.000   2.763
   28        0.008   0.009   2.750   0.000   2.768
   29        0.008   0.009   2.748   0.000   2.765
   30        0.007  -0.003   1.591   0.002   1.597
   31        0.007  -0.002   1.578   0.002   1.585
   32        0.008  -0.003   1.576   0.003   1.584
   33        0.007  -0.003   1.571   0.003   1.577
   34        0.007  -0.002   1.590   0.002   1.597
```

| Spin | Highest filled level (eV) | Lowest empty level (eV) |
| --- | --- | --- |
| 1 | 2.5547 | 3.8297 |
| 2 | 2.2504 | 4.7715 |

The gap is 3.8297 − (2.5547) = 1.2750 eV.

#### r²SCAN+U at U = 4 eV

```
ENCUT = 500
LASPH = True
LMAXMIX = 6
EDIFF = 3.4e-05
ISMEAR = 0
SIGMA = 0.03
ISPIN = 2
LDAU = True
LDAUTYPE = 2
LDAUL = -1 2 2
LDAUU = 0 4 4
LDAUJ = 0 0 0
METAGGA = R2SCAN
ISTART = 0
ICHARG = 2
```

```
DAV:  39    -0.329046425010E+03   -0.51560E-03   -0.91676E-04  7365   0.522E-01    0.804E-02
DAV:  40    -0.329046451174E+03   -0.26164E-04   -0.31120E-04  6675   0.334E-01
   1 F= -.32904645E+03 E0= -.32904645E+03  d E =-.749643E-16  mag=    19.0000

 magnetization (x)
# of ion       s       p       d       f       tot
   27        0.008   0.009   2.772   0.000   2.790
   28        0.008   0.009   2.774   0.000   2.792
   29        0.008   0.009   2.773   0.000   2.791
   30        0.007  -0.003   1.615   0.002   1.622
   31        0.007  -0.002   1.605   0.002   1.613
   32        0.008  -0.003   1.605   0.003   1.613
   33        0.007  -0.003   1.601   0.003   1.608
   34        0.007  -0.002   1.614   0.002   1.622
```

| Spin | Highest filled level (eV) | Lowest empty level (eV) |
| --- | --- | --- |
| 1 | 2.0261 | 4.2162 |
| 2 | 1.6854 | 5.2302 |

The gap is 4.2162 − (2.0261) = 2.1901 eV.

#### r²SCAN+U at U = 6 eV

```
DAV:  10    -0.321968338987E+03    0.47157E-04   -0.12567E-04  6480   0.227E-01    0.735E-02
DAV:  11    -0.321968350184E+03   -0.11197E-04   -0.16706E-04  6300   0.167E-01
   1 F= -.32196835E+03 E0= -.32196835E+03  d E =-.441601E-40  mag=    19.0000

 magnetization (x)
# of ion       s       p       d       f       tot
   27        0.008   0.009   2.793   0.000   2.811
   28        0.008   0.009   2.794   0.000   2.812
   29        0.008   0.009   2.794   0.000   2.812
   30        0.007  -0.003   1.639   0.002   1.645
   31        0.007  -0.002   1.630   0.002   1.638
   32        0.008  -0.003   1.630   0.003   1.638
   33        0.007  -0.003   1.628   0.003   1.634
   34        0.007  -0.002   1.636   0.003   1.644
```

| Spin | Highest filled level (eV) | Lowest empty level (eV) |
| --- | --- | --- |
| 1 | 1.5270 | 4.6363 |
| 2 | 1.1411 | 5.7009 |

The gap is 4.6363 − (1.5270) = 3.1093 eV.

#### r²SCAN+U at U = 8 eV

```
DAV:  10    -0.315278701515E+03   -0.99661E-04   -0.15730E-04  6690   0.230E-01    0.681E-02
DAV:  11    -0.315278731826E+03   -0.30311E-04   -0.12472E-04  5025   0.157E-01
   1 F= -.31527873E+03 E0= -.31527873E+03  d E =-.527082E-60  mag=    19.0000

 magnetization (x)
# of ion       s       p       d       f       tot
   27        0.008   0.009   2.810   0.000   2.828
   28        0.008   0.009   2.811   0.000   2.829
   29        0.008   0.009   2.811   0.000   2.829
   30        0.007  -0.002   1.659   0.003   1.667
   31        0.007  -0.002   1.651   0.003   1.659
   32        0.008  -0.003   1.652   0.003   1.660
   33        0.007  -0.003   1.651   0.003   1.658
   34        0.007  -0.001   1.656   0.003   1.664
```

| Spin | Highest filled level (eV) | Lowest empty level (eV) |
| --- | --- | --- |
| 1 | 1.0783 | 5.0873 |
| 2 | 0.6478 | 6.1837 |

The gap is 5.0873 − (1.0783) = 4.0090 eV.

#### r²SCAN+U at U = 10 eV

```
DAV:  10    -0.308954738152E+03   -0.33466E-03   -0.34074E-04  9180   0.287E-01    0.695E-02
DAV:  11    -0.308954754093E+03   -0.15942E-04   -0.11877E-04  4830   0.172E-01
   1 F= -.30895475E+03 E0= -.30895475E+03  d E =-.347082E-62  mag=    19.0000

 magnetization (x)
# of ion       s       p       d       f       tot
   27        0.008   0.009   2.824   0.000   2.842
   28        0.008   0.009   2.825   0.000   2.843
   29        0.008   0.009   2.825   0.000   2.843
   30        0.007  -0.002   1.678   0.003   1.686
   31        0.008  -0.002   1.670   0.003   1.679
   32        0.008  -0.002   1.672   0.003   1.680
   33        0.007  -0.003   1.671   0.003   1.679
   34        0.007  -0.001   1.674   0.003   1.683
```

| Spin | Highest filled level (eV) | Lowest empty level (eV) |
| --- | --- | --- |
| 1 | 0.6968 | 5.5632 |
| 2 | 0.2380 | 6.6780 |

The gap is 5.5632 − (0.6968) = 4.8664 eV.

#### HSE06

```
ENCUT = 500
LASPH = True
LMAXMIX = 6
EDIFF = 0.000136
ISMEAR = 0
SIGMA = 0.03
ISPIN = 2
GGA = PE
LHFCALC = True
HFSCREEN = 0.20787
PRECFOCK = Fast
ISTART = 1
ICHARG = 0
```

```
DAV:   8    -0.264878841106E+03   -0.61495E-04   -0.15724E-03  6570   0.281E-01    0.296E-01
DAV:   9    -0.264878954829E+03   -0.11372E-03   -0.12895E-03  6675   0.246E-01
   1 F= -.26487895E+03 E0= -.26487895E+03  d E =-.696208E-30  mag=    19.0000

 magnetization (x)
# of ion       s       p       d       f       tot
   27        0.007   0.008   2.753   0.000   2.768
   28        0.007   0.007   2.756   0.000   2.770
   29        0.006   0.008   2.754   0.000   2.769
   30        0.006  -0.002   1.577   0.002   1.583
   31        0.006  -0.001   1.565   0.002   1.573
   32        0.007  -0.001   1.562   0.002   1.570
   33        0.006  -0.002   1.555   0.002   1.562
   34        0.006  -0.000   1.575   0.002   1.583
```

| Spin | Highest filled level (eV) | Lowest empty level (eV) |
| --- | --- | --- |
| 1 | 2.0157 | 4.0044 |
| 2 | 1.2548 | 4.8461 |

The gap is 4.0044 − (2.0157) = 1.9887 eV.

#### Matching

The gap matches HSE06's at U = 2 + 2 × (1.9887 − 1.2750) / (2.1901 − 1.2750) = 3.56 eV. Between those runs, 0.1 eV of gap is worth 0.22 eV of U.

The gap reaches half of HSE06's at U = 0 + 2 × (0.9943 − 0.4221) / (1.2750 − 0.4221) = 1.34 eV. No shell that gets a U is given a lower one, so that the crystal stays clearly an insulator, as it is in HSE06.

Co's mean moment is 2.7543 μB in HSE06, and 2.7477 and 2.7730 at U = 2 and 4 eV. So U = 2 + 2 × (2.7543 − 2.7477) / (2.7730 − 2.7477) = 2.52 eV. Atom by atom the same working gives 2.59, 2.50, 2.48, and those that match have a standard deviation of 0.05 eV. The moment changes by 0.0126 μB per eV there, so its last printed digit is worth 0.08 eV. In quadrature these give ± 0.09 eV, which is numerical only.

Mo's mean moment is 1.5668 μB in HSE06, and 1.5504 and 1.5812 at U = 0 and 2 eV. So U = 0 + 2 × (1.5668 − 1.5504) / (1.5812 − 1.5504) = 1.06 eV. Atom by atom the same working gives 0.88, 1.19, 1.28, 1.03, 0.80, and those that match have a standard deviation of 0.18 eV. The moment changes by 0.0154 μB per eV there, so its last printed digit is worth 0.06 eV. In quadrature these give ± 0.19 eV, which is numerical only.

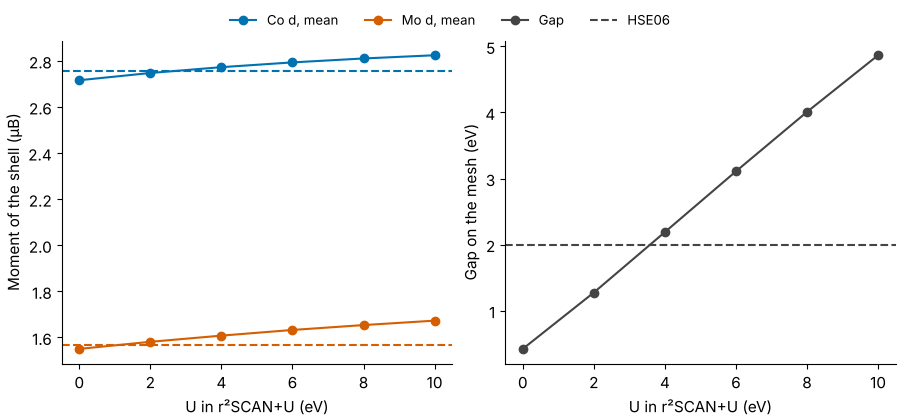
The open shell's moment (left) and the gap (right) in r²SCAN+U against U. The dashed lines are HSE06's values on the same cell and k-mesh.

### Linear response

The exact energy is straight between whole numbers of electrons, and a semilocal functional's is curved. DFT+U assumes that the same should hold for one shell. Linear response measures that curvature. The levels of one atom's shell are lowered by a small amount α, and the shell's electrons N are counted. With the density held the answer is χ₀ = dN/dα, which comes from the orbitals mixing anew, and in a metal also from their refilling. Once the density is self-consistent it is χ, which the electrons' repulsion has made smaller. Then U = 1/χ − 1/χ₀. In VASP the shift is LDAUTYPE = 3, whose LDAUU and LDAUJ lower the two spins' levels. It can't be joined with a U, so the state that answers is plain r²SCAN's. A meta-GGA's potential depends on the kinetic-energy density too, so that is held along with the density. The occupation matrices are held with them, which is why the bare count is read from the table of charges. Only the shifted atom's own answer is inverted, and not the matrix over all sites.

#### Co (atom 28), in a cell of 34 atoms

The cell is the primitive one, which puts the shifted atom's nearest image 7.54 Å away, and the k-mesh is 2×2×2. The shifted atom is made a species of its own, so these outputs number the ions anew, with it as ion 1. Of the other Co, ion 33 lies 4.92 Å from it, ion 34 lies 4.96 Å from it.

The main lines of the ground state's input and its cycles, both from its last start if it needed several, the shell's occupation matrix for each spin, and the charges and moments:

```
ENCUT = 500
LASPH = True
LMAXMIX = 6
EDIFF = 6.800000000000001e-07
ISMEAR = 0
SIGMA = 0.03
ISPIN = 2
METAGGA = R2SCAN
LDAU = True
LDAUTYPE = 3
LDAUL = 2 -1 -1 2
LDAUU = 0 0 0 0
LDAUJ = 0 0 0 0
ISTART = 0
ICHARG = 2
```

```
       N       E                     dE             d eps       ncg     rms          rms(c)
DAV:   1     0.460690683160E+04    0.46069E+04   -0.17630E+05 12480   0.243E+03
DAV:   2     0.672846541192E+02   -0.45396E+04   -0.42751E+04 10170   0.119E+03
DAV:   3    -0.504817544116E+03   -0.57210E+03   -0.55788E+03 12390   0.363E+02
DAV:   4    -0.525570608278E+03   -0.20753E+02   -0.19489E+02 12030   0.783E+01
DAV:   5    -0.527595909226E+03   -0.20253E+01   -0.18792E+01  7860   0.154E+01
DAV:   6    -0.528189752056E+03   -0.59384E+00   -0.56966E+00 12015   0.108E+01    0.555E+01
DAV:   7    -0.384060614496E+03    0.14413E+03   -0.13362E+02 10545   0.166E+02    0.798E+01
DAV:   8    -0.347476021009E+03    0.36585E+02   -0.33434E+01 11625   0.140E+02    0.279E+01
DAV:   9    -0.349459814019E+03   -0.19838E+01   -0.63651E+01 11925   0.438E+01    0.411E+01
DAV:  10    -0.341581541147E+03    0.78783E+01   -0.33652E+01 12000   0.408E+01    0.268E+01
DAV:  11    -0.344004969530E+03   -0.24234E+01   -0.42203E+01 11880   0.272E+01    0.294E+01
DAV:  12    -0.342675637906E+03    0.13293E+01   -0.13870E+00 11115   0.162E+01    0.193E+01
DAV:  13    -0.343006532578E+03   -0.33089E+00   -0.45995E+00 11655   0.120E+01    0.112E+01
DAV:  14    -0.343645945864E+03   -0.63941E+00   -0.10826E+00 11580   0.731E+00    0.898E+00
DAV:  15    -0.344182570200E+03   -0.53662E+00   -0.40708E-01 11295   0.802E+00    0.608E+00
DAV:  16    -0.344259282741E+03   -0.76713E-01   -0.71000E-01 11820   0.110E+01    0.327E+00
DAV:  17    -0.344450734159E+03   -0.19145E+00   -0.23464E-01 11715   0.646E+00    0.144E+00
DAV:  18    -0.344463841786E+03   -0.13108E-01   -0.80741E-02 11925   0.270E+00    0.120E+00
DAV:  19    -0.344473153785E+03   -0.93120E-02   -0.43001E-02 11910   0.183E+00    0.106E+00
DAV:  20    -0.344486998505E+03   -0.13845E-01   -0.11210E-01 12045   0.277E+00    0.964E-01
DAV:  21    -0.344475438351E+03    0.11560E-01   -0.31267E-02 11730   0.135E+00    0.995E-01
DAV:  22    -0.344494856602E+03   -0.19418E-01   -0.10048E-01 11475   0.240E+00    0.926E-01
DAV:  23    -0.344516113237E+03   -0.21257E-01   -0.20293E-01 11640   0.327E+00    0.825E-01
DAV:  24    -0.344523444030E+03   -0.73308E-02   -0.27954E-02 11745   0.112E+00    0.806E-01
DAV:  25    -0.344514429573E+03    0.90145E-02   -0.19717E-02 10995   0.823E-01    0.790E-01
DAV:  26    -0.344505014963E+03    0.94146E-02   -0.85488E-02 11670   0.231E+00    0.676E-01
DAV:  27    -0.344490286333E+03    0.14729E-01   -0.95878E-02 11355   0.172E+00    0.693E-01
DAV:  28    -0.344479172663E+03    0.11114E-01   -0.99155E-02 11130   0.166E+00    0.729E-01
DAV:  29    -0.344485985972E+03   -0.68133E-02   -0.43387E-03 10605   0.327E-01    0.749E-01
DAV:  30    -0.344493537032E+03   -0.75511E-02   -0.31226E-02 11505   0.158E+00    0.495E-01
DAV:  31    -0.344484973427E+03    0.85636E-02   -0.15841E-01 11265   0.186E+00    0.473E-01
DAV:  32    -0.344498449465E+03   -0.13476E-01   -0.13768E-01 11190   0.263E+00    0.380E-01
DAV:  33    -0.344497429267E+03    0.10202E-02   -0.43671E-02 10980   0.106E+00    0.272E-01
DAV:  34    -0.344501113376E+03   -0.36841E-02   -0.78107E-02 11190   0.191E+00    0.362E-01
DAV:  35    -0.344502504701E+03   -0.13913E-02   -0.12738E-02 11970   0.750E-01    0.276E-01
DAV:  36    -0.344502196311E+03    0.30839E-03   -0.20325E-02 10860   0.900E-01    0.276E-01
DAV:  37    -0.344502661540E+03   -0.46523E-03   -0.10831E-02 11580   0.590E-01    0.203E-01
DAV:  38    -0.344503246193E+03   -0.58465E-03   -0.75665E-03 11175   0.588E-01    0.105E-01
DAV:  39    -0.344503702037E+03   -0.45584E-03   -0.65738E-04 10890   0.185E-01    0.915E-02
DAV:  40    -0.344503694886E+03    0.71505E-05   -0.28412E-03 11700   0.315E-01    0.823E-02
DAV:  41    -0.344503798262E+03   -0.10338E-03   -0.13056E-04 10425   0.701E-02    0.748E-02
DAV:  42    -0.344503793701E+03    0.45610E-05   -0.55941E-03 10665   0.373E-01    0.801E-02
DAV:  43    -0.344503894794E+03   -0.10109E-03   -0.13357E-04  9600   0.525E-02    0.685E-02
DAV:  44    -0.344503273720E+03    0.62107E-03   -0.11062E-02 11130   0.564E-01    0.157E-01
DAV:  45    -0.344503565507E+03   -0.29179E-03   -0.17693E-04 10350   0.563E-02    0.152E-01
DAV:  46    -0.344503507192E+03    0.58316E-04   -0.23096E-03 10755   0.213E-01    0.141E-01
DAV:  47    -0.344503450957E+03    0.56235E-04   -0.13745E-03 11310   0.166E-01    0.144E-01
DAV:  48    -0.344503420356E+03    0.30600E-04   -0.10854E-03 10320   0.166E-01    0.147E-01
DAV:  49    -0.344503736765E+03   -0.31641E-03   -0.79268E-04 11430   0.253E-01    0.997E-02
DAV:  50    -0.344503802485E+03   -0.65720E-04   -0.34959E-04 11790   0.121E-01    0.944E-02
DAV:  51    -0.344503819742E+03   -0.17257E-04   -0.49383E-04 10665   0.121E-01    0.932E-02
DAV:  52    -0.344503832366E+03   -0.12624E-04   -0.38558E-05  8745   0.430E-02    0.966E-02
DAV:  53    -0.344503854153E+03   -0.21787E-04   -0.95668E-05  6645   0.514E-02    0.954E-02
DAV:  54    -0.344503945766E+03   -0.91613E-04   -0.16132E-03 10605   0.221E-01    0.103E-01
DAV:  55    -0.344504048741E+03   -0.10297E-03   -0.12902E-03 11025   0.196E-01    0.107E-01
DAV:  56    -0.344504229609E+03   -0.18087E-03   -0.12186E-02 11055   0.594E-01    0.102E-01
DAV:  57    -0.344504518245E+03   -0.28864E-03   -0.46907E-03 11910   0.385E-01    0.802E-02
DAV:  58    -0.344503995351E+03    0.52289E-03   -0.20523E-02 11025   0.779E-01    0.838E-02
DAV:  59    -0.344504577933E+03   -0.58258E-03   -0.57884E-03 10785   0.404E-01    0.574E-02
DAV:  60    -0.344504598761E+03   -0.20828E-04   -0.25960E-03 11100   0.269E-01    0.514E-02
DAV:  61    -0.344504702569E+03   -0.10381E-03   -0.39231E-03 10800   0.336E-01    0.509E-02
DAV:  62    -0.344504823188E+03   -0.12062E-03   -0.21282E-03 11160   0.247E-01    0.479E-02
DAV:  63    -0.344504880424E+03   -0.57236E-04   -0.35866E-05  9210   0.224E-02    0.394E-02
DAV:  64    -0.344504878468E+03    0.19555E-05   -0.10446E-05  5520   0.186E-02    0.379E-02
DAV:  65    -0.344504791270E+03    0.87198E-04   -0.14263E-03 10710   0.195E-01    0.334E-02
DAV:  66    -0.344504711401E+03    0.79869E-04   -0.15250E-03 11250   0.202E-01    0.295E-02
DAV:  67    -0.344504676775E+03    0.34626E-04   -0.50252E-04  9945   0.118E-01    0.276E-02
DAV:  68    -0.344504669451E+03    0.73243E-05   -0.11649E-04  7710   0.568E-02    0.260E-02
DAV:  69    -0.344504709318E+03   -0.39867E-04   -0.10433E-04  7740   0.522E-02    0.250E-02
DAV:  70    -0.344504762700E+03   -0.53383E-04   -0.74599E-04  9885   0.137E-01    0.260E-02
DAV:  71    -0.344504784682E+03   -0.21981E-04   -0.42203E-03 11025   0.334E-01    0.354E-02
DAV:  72    -0.344504843647E+03   -0.58965E-04   -0.25261E-03 11415   0.258E-01    0.310E-02
DAV:  73    -0.344504920966E+03   -0.77320E-04   -0.25213E-04  9825   0.855E-02    0.164E-02
DAV:  74    -0.344504924623E+03   -0.36571E-05   -0.22539E-04  8490   0.755E-02    0.112E-02
DAV:  75    -0.344504919971E+03    0.46522E-05   -0.50192E-05  6555   0.366E-02    0.115E-02
DAV:  76    -0.344504916659E+03    0.33125E-05   -0.14758E-03 10260   0.196E-01    0.182E-02
DAV:  77    -0.344504844383E+03    0.72275E-04   -0.34288E-03 10710   0.289E-01    0.281E-02
DAV:  78    -0.344504860144E+03   -0.15760E-04   -0.13320E-03 11505   0.188E-01    0.225E-02
DAV:  79    -0.344504925557E+03   -0.65414E-04   -0.13972E-04  8460   0.607E-02    0.785E-03
DAV:  80    -0.344504932950E+03   -0.73922E-05   -0.26546E-04  9015   0.846E-02    0.926E-03
DAV:  81    -0.344504935432E+03   -0.24825E-05   -0.37852E-04  8745   0.984E-02    0.109E-02
DAV:  82    -0.344504942426E+03   -0.69941E-05   -0.15519E-04  7770   0.653E-02    0.802E-03
DAV:  83    -0.344504943835E+03   -0.14091E-05   -0.12450E-04  6405   0.582E-02    0.694E-03
DAV:  84    -0.344504948087E+03   -0.42514E-05   -0.18473E-05  6795   0.240E-02    0.318E-03
DAV:  85    -0.344504947508E+03    0.57830E-06   -0.18498E-05  5940   0.227E-02    0.314E-03
DAV:  86    -0.344504947702E+03   -0.19397E-06   -0.19247E-05  5955   0.239E-02    0.293E-03
DAV:  87    -0.344504948180E+03   -0.47739E-06   -0.92146E-05  6675   0.511E-02    0.415E-03
DAV:  88    -0.344504949258E+03   -0.10787E-05   -0.18301E-06  5295   0.867E-03    0.165E-03
DAV:  89    -0.344504949383E+03   -0.12490E-06   -0.66129E-07  3795   0.666E-03
   1 F= -.34450495E+03 E0= -.34450495E+03  d E =-.542673E-22  mag=    19.0000
```

```
spin component  1
  0.9267 -0.0021 -0.0029 -0.0052  0.0098
 -0.0021  0.9291 -0.0079  0.0005 -0.0033
 -0.0029 -0.0079  0.9511  0.0098 -0.0030
 -0.0052  0.0005  0.0098  0.9431 -0.0021
  0.0098 -0.0033 -0.0030 -0.0021  0.9498
spin component  2
  0.8079  0.0713  0.0180  0.1706 -0.1877
  0.0713  0.6968  0.3069 -0.1121  0.1541
  0.0180  0.3069  0.2137 -0.0284  0.0645
  0.1706 -0.1121 -0.0284  0.1073 -0.0897
 -0.1877  0.1541  0.0645 -0.0897  0.1562
```

```
 total charge
# of ion       s       p       d       f       tot
    1        2.095   6.172   6.657   0.011  14.935
   33        2.094   6.172   6.653   0.011  14.930
   34        2.092   6.168   6.651   0.011  14.922

 magnetization (x)
# of ion       s       p       d       f       tot
    1        0.009   0.008   2.712   0.000   2.729
   33        0.009   0.008   2.711   0.000   2.728
   34        0.008   0.009   2.716   0.000   2.733
```

The two traces add to 4.6998 + 1.9819 = 6.6817 d electrons. The table of charges is a slightly different projection, and has 6.657. A run with the density held has this input, and a self-consistent one ICHARG = 1 in place of 11:

```
ENCUT = 500
LASPH = True
LMAXMIX = 6
EDIFF = 6.800000000000001e-07
ISMEAR = 0
SIGMA = 0.03
ISPIN = 2
METAGGA = R2SCAN
LDAU = True
LDAUTYPE = 3
LDAUL = 2 -1 -1 2
LDAUU = 0.1 0.0 0.0 0.0
LDAUJ = 0.1 0.0 0.0 0.0
ISTART = 1
ICHARG = 11
```

With the density held, and LDAUU = 0 and LDAUJ = 0, which should give back the ground state:

```
DAV:   5    -0.344504949725E+03   -0.33106E-08   -0.31817E-08  3525   0.259E-03
DAV:   6    -0.344504949727E+03   -0.21246E-08   -0.25041E-08  3450   0.213E-03
   1 F= -.34450495E+03 E0= -.34450495E+03  d E =-.505922E-22  mag=    19.0000

 total charge
# of ion       s       p       d       f       tot
    1        2.095   6.172   6.657   0.011  14.935
   33        2.094   6.172   6.653   0.011  14.930
   34        2.092   6.168   6.651   0.011  14.922

 magnetization (x)
# of ion       s       p       d       f       tot
    1        0.009   0.008   2.712   0.000   2.729
   33        0.009   0.008   2.711   0.000   2.728
   34        0.008   0.009   2.716   0.000   2.733
```

With the density held, and LDAUU = 0.1 and LDAUJ = 0.1:

```
DAV:   5    -0.345173583034E+03   -0.36947E-07   -0.37102E-07  3540   0.664E-03
DAV:   6    -0.345173583061E+03   -0.26237E-07   -0.26270E-07  3525   0.547E-03
   1 F= -.34517358E+03 E0= -.34517358E+03  d E =-.493599E-22  mag=    19.0000

 total charge
# of ion       s       p       d       f       tot
    1        2.095   6.172   6.666   0.011  14.944
   33        2.094   6.172   6.653   0.011  14.930
   34        2.092   6.168   6.651   0.011  14.922

 magnetization (x)
# of ion       s       p       d       f       tot
    1        0.009   0.008   2.709   0.000   2.726
   33        0.009   0.008   2.711   0.000   2.728
   34        0.008   0.009   2.716   0.000   2.733
```

With the density held, and LDAUU = -0.1 and LDAUJ = -0.1:

```
DAV:   5    -0.343837242131E+03   -0.42462E-07   -0.42291E-07  3540   0.686E-03
DAV:   6    -0.343837242161E+03   -0.30101E-07   -0.30359E-07  3570   0.590E-03
   1 F= -.34383724E+03 E0= -.34383724E+03  d E =-.503834E-22  mag=    19.0000

 total charge
# of ion       s       p       d       f       tot
    1        2.095   6.172   6.647   0.011  14.925
   33        2.094   6.172   6.653   0.011  14.930
   34        2.092   6.168   6.651   0.011  14.922

 magnetization (x)
# of ion       s       p       d       f       tot
    1        0.009   0.008   2.716   0.000   2.733
   33        0.009   0.008   2.711   0.000   2.728
   34        0.008   0.009   2.716   0.000   2.733
```

Self-consistent, with LDAUU = 0.1 and LDAUJ = 0.1:

```
DAV:   9    -0.345173330248E+03    0.44751E-07   -0.20196E-07  3840   0.554E-03    0.137E-03
DAV:  10    -0.345173330053E+03    0.19454E-06   -0.35347E-07  3750   0.531E-03
   1 F= -.34517333E+03 E0= -.34517333E+03  d E =-.949948E-22  mag=    19.0000

spin component  1
  0.9270 -0.0020 -0.0030 -0.0052  0.0097
 -0.0020  0.9293 -0.0079  0.0005 -0.0034
 -0.0030 -0.0079  0.9513  0.0097 -0.0030
 -0.0052  0.0005  0.0097  0.9433 -0.0022
  0.0097 -0.0034 -0.0030 -0.0022  0.9500
spin component  2
  0.8087  0.0713  0.0181  0.1707 -0.1875
  0.0713  0.6976  0.3068 -0.1119  0.1543
  0.0181  0.3068  0.2143 -0.0280  0.0642
  0.1707 -0.1119 -0.0280  0.1078 -0.0898
 -0.1875  0.1543  0.0642 -0.0898  0.1568
```

The traces are 4.7009 + 1.9852 = 6.6861.

Self-consistent, with LDAUU = -0.1 and LDAUJ = -0.1:

```
DAV:   9    -0.343837009590E+03   -0.62624E-07   -0.17990E-07  3855   0.536E-03    0.150E-03
DAV:  10    -0.343837010122E+03   -0.53184E-06   -0.48548E-07  3645   0.607E-03
   1 F= -.34383701E+03 E0= -.34383701E+03  d E =-.228996E-22  mag=    19.0000

spin component  1
  0.9264 -0.0021 -0.0029 -0.0052  0.0099
 -0.0021  0.9288 -0.0079  0.0005 -0.0032
 -0.0029 -0.0079  0.9510  0.0098 -0.0031
 -0.0052  0.0005  0.0098  0.9429 -0.0021
  0.0099 -0.0032 -0.0031 -0.0021  0.9495
spin component  2
  0.8068  0.0713  0.0180  0.1710 -0.1877
  0.0713  0.6963  0.3067 -0.1119  0.1543
  0.0180  0.3067  0.2128 -0.0285  0.0647
  0.1710 -0.1119 -0.0285  0.1070 -0.0897
 -0.1877  0.1543  0.0647 -0.0897  0.1558
```

The traces are 4.6986 + 1.9787 = 6.6773.

With the density held, and LDAUU = 0.05 and LDAUJ = 0.05:

```
DAV:   5    -0.344839152045E+03   -0.34022E-07   -0.33662E-07  3555   0.526E-03
DAV:   6    -0.344839152069E+03   -0.24374E-07   -0.24654E-07  3570   0.626E-03
   1 F= -.34483915E+03 E0= -.34483915E+03  d E =-.500492E-22  mag=    19.0000

 total charge
# of ion       s       p       d       f       tot
    1        2.095   6.172   6.661   0.011  14.939
   33        2.094   6.172   6.653   0.011  14.930
   34        2.092   6.168   6.651   0.011  14.922

 magnetization (x)
# of ion       s       p       d       f       tot
    1        0.009   0.008   2.711   0.000   2.727
   33        0.009   0.008   2.711   0.000   2.728
   34        0.008   0.009   2.716   0.000   2.733
```

With the density held, and LDAUU = -0.05 and LDAUJ = -0.05:

```
DAV:   5    -0.344170978586E+03   -0.35150E-07   -0.35229E-07  3525   0.538E-03
DAV:   6    -0.344170978612E+03   -0.25873E-07   -0.25836E-07  3495   0.648E-03
   1 F= -.34417098E+03 E0= -.34417098E+03  d E =-.510602E-22  mag=    19.0000

 total charge
# of ion       s       p       d       f       tot
    1        2.095   6.172   6.652   0.011  14.930
   33        2.094   6.172   6.653   0.011  14.930
   34        2.092   6.168   6.651   0.011  14.922

 magnetization (x)
# of ion       s       p       d       f       tot
    1        0.009   0.008   2.714   0.000   2.731
   33        0.009   0.008   2.711   0.000   2.728
   34        0.008   0.009   2.716   0.000   2.733
```

Self-consistent, with LDAUU = 0.05 and LDAUJ = 0.05:

```
DAV:   9    -0.344839085001E+03   -0.73578E-07   -0.18995E-07  3780   0.545E-03    0.119E-03
DAV:  10    -0.344839085003E+03   -0.16626E-08   -0.18156E-07  3570   0.456E-03
   1 F= -.34483909E+03 E0= -.34483909E+03  d E =-.668430E-22  mag=    19.0000

spin component  1
  0.9269 -0.0020 -0.0030 -0.0052  0.0098
 -0.0020  0.9292 -0.0079  0.0005 -0.0033
 -0.0030 -0.0079  0.9512  0.0097 -0.0030
 -0.0052  0.0005  0.0097  0.9432 -0.0022
  0.0098 -0.0033 -0.0030 -0.0022  0.9499
spin component  2
  0.8083  0.0713  0.0181  0.1708 -0.1876
  0.0713  0.6972  0.3068 -0.1119  0.1543
  0.0181  0.3068  0.2139 -0.0281  0.0644
  0.1708 -0.1119 -0.0281  0.1076 -0.0897
 -0.1876  0.1543  0.0644 -0.0897  0.1565
```

The traces are 4.7004 + 1.9835 = 6.6839.

Self-consistent, with LDAUU = -0.05 and LDAUJ = -0.05:

```
DAV:   9    -0.344170924649E+03    0.41626E-07   -0.17952E-07  3810   0.532E-03    0.125E-03
DAV:  10    -0.344170924726E+03   -0.77769E-07   -0.14192E-07  3630   0.436E-03
   1 F= -.34417092E+03 E0= -.34417092E+03  d E =-.338807E-22  mag=    19.0000

spin component  1
  0.9265 -0.0021 -0.0029 -0.0052  0.0099
 -0.0021  0.9289 -0.0079  0.0005 -0.0033
 -0.0029 -0.0079  0.9511  0.0098 -0.0030
 -0.0052  0.0005  0.0098  0.9430 -0.0021
  0.0099 -0.0033 -0.0030 -0.0021  0.9497
spin component  2
  0.8073  0.0713  0.0180  0.1709 -0.1876
  0.0713  0.6966  0.3067 -0.1119  0.1542
  0.0180  0.3067  0.2132 -0.0284  0.0646
  0.1709 -0.1119 -0.0284  0.1072 -0.0897
 -0.1876  0.1542  0.0646 -0.0897  0.1560
```

The traces are 4.6992 + 1.9803 = 6.6795.

With the density held, and LDAUU = 0.1 and LDAUJ = -0.1:

```
DAV:   5    -0.344777213080E+03   -0.39174E-07   -0.39272E-07  3510   0.668E-03
DAV:   6    -0.344777213108E+03   -0.28136E-07   -0.28043E-07  3525   0.572E-03
   1 F= -.34477721E+03 E0= -.34477721E+03  d E =-.527604E-22  mag=    19.0000

 total charge
# of ion       s       p       d       f       tot
    1        2.095   6.172   6.653   0.011  14.931
   33        2.094   6.172   6.653   0.011  14.930
   34        2.092   6.168   6.651   0.011  14.922

 magnetization (x)
# of ion       s       p       d       f       tot
    1        0.009   0.008   2.722   0.000   2.738
   33        0.009   0.008   2.711   0.000   2.728
   34        0.008   0.009   2.716   0.000   2.733
```

With the density held, and LDAUU = -0.1 and LDAUJ = 0.1:

```
DAV:   5    -0.344233612085E+03   -0.40374E-07   -0.40117E-07  3570   0.682E-03
DAV:   6    -0.344233612113E+03   -0.28485E-07   -0.28586E-07  3570   0.565E-03
   1 F= -.34423361E+03 E0= -.34423361E+03  d E =-.471345E-22  mag=    19.0000

 total charge
# of ion       s       p       d       f       tot
    1        2.095   6.172   6.660   0.011  14.938
   33        2.094   6.172   6.653   0.011  14.930
   34        2.092   6.168   6.651   0.011  14.922

 magnetization (x)
# of ion       s       p       d       f       tot
    1        0.009   0.008   2.703   0.000   2.720
   33        0.009   0.008   2.711   0.000   2.728
   34        0.008   0.009   2.716   0.000   2.733
```

Self-consistent, with LDAUU = 0.1 and LDAUJ = -0.1:

```
DAV:   9    -0.344777183683E+03    0.11214E-06   -0.22929E-07  3900   0.524E-03    0.282E-03
DAV:  10    -0.344777183818E+03   -0.13494E-06   -0.26557E-07  3645   0.533E-03
   1 F= -.34477718E+03 E0= -.34477718E+03  d E =-.186541E-22  mag=    19.0000

spin component  1
  0.9277 -0.0019 -0.0030 -0.0052  0.0095
 -0.0019  0.9299 -0.0079  0.0004 -0.0036
 -0.0030 -0.0079  0.9517  0.0097 -0.0029
 -0.0052  0.0004  0.0097  0.9437 -0.0022
  0.0095 -0.0036 -0.0029 -0.0022  0.9506
spin component  2
  0.8059  0.0711  0.0181  0.1712 -0.1873
  0.0711  0.6956  0.3066 -0.1116  0.1544
  0.0181  0.3066  0.2123 -0.0285  0.0649
  0.1712 -0.1116 -0.0285  0.1067 -0.0896
 -0.1873  0.1544  0.0649 -0.0896  0.1554
```

The traces are 4.7036 + 1.9759 = 6.6795.

Self-consistent, with LDAUU = -0.1 and LDAUJ = 0.1:

```
DAV:   9    -0.344233687747E+03   -0.13722E-07   -0.21713E-07  3750   0.557E-03    0.165E-03
DAV:  10    -0.344233687595E+03    0.15232E-06   -0.25384E-07  3600   0.533E-03
   1 F= -.34423369E+03 E0= -.34423369E+03  d E =-.970818E-22  mag=    19.0000

spin component  1
  0.9256 -0.0022 -0.0029 -0.0052  0.0102
 -0.0022  0.9282 -0.0079  0.0005 -0.0030
 -0.0029 -0.0079  0.9506  0.0098 -0.0031
 -0.0052  0.0005  0.0098  0.9426 -0.0021
  0.0102 -0.0030 -0.0031 -0.0021  0.9489
spin component  2
  0.8096  0.0715  0.0180  0.1703 -0.1880
  0.0715  0.6982  0.3069 -0.1122  0.1540
  0.0180  0.3069  0.2148 -0.0281  0.0640
  0.1703 -0.1122 -0.0281  0.1080 -0.0898
 -0.1880  0.1540  0.0640 -0.0898  0.1572
```

The traces are 4.6959 + 1.9878 = 6.6837.

For shifts of ±0.1 eV, χ₀ = (6.666 − 6.647) / 0.2 = 0.09500 and χ = (6.6861 − 6.6773) / 0.2 = 0.04400 electrons per eV. So U = 1/χ − 1/χ₀ = 22.73 − 10.53 = 12.20 eV, which the rounding of the printed numbers leaves uncertain by 0.40.

The energy falls by Nα + χα²/2, so the last cycles' energies give the same quantities by another road: χ₀ = (2 × (-344.5049497) − (-345.1735831) − (-343.8372422)) / 0.1² = 0.09258, and χ = (2 × (-344.5049494) − (-345.1733301) − (-343.8370101)) / 0.1² = 0.04414. From these U = 11.85 eV.

For shifts of ±0.05 eV, χ₀ = (6.661 − 6.652) / 0.1 = 0.09000 and χ = (6.6839 − 6.6795) / 0.1 = 0.04400 electrons per eV. So U = 1/χ − 1/χ₀ = 22.73 − 11.11 = 11.62 eV, which the rounding of the printed numbers leaves uncertain by 0.84.

The energy falls by Nα + χα²/2, so the last cycles' energies give the same quantities by another road: χ₀ = (2 × (-344.5049497) − (-344.8391521) − (-344.1709786)) / 0.05² = 0.09249, and χ = (2 × (-344.5049494) − (-344.8390850) − (-344.1709247)) / 0.05² = 0.04439. From these U = 11.72 eV.

For Hund's J the two spins are counted apart. With the density held they are half the sum and half the difference of the charge and the moment.

| Run | Lowering of ↑ (eV) | Of ↓ (eV) | ↑ electrons | ↓ electrons |
| --- | --- | --- | --- | --- |
| bare | 0.1 | 0.1 | 4.6875 | 1.9785 |
| bare | -0.1 | -0.1 | 4.6815 | 1.9655 |
| bare | 0.1 | -0.1 | 4.6875 | 1.9655 |
| bare | -0.1 | 0.1 | 4.6815 | 1.9785 |
| screened | 0.1 | 0.1 | 4.7009 | 1.9852 |
| screened | -0.1 | -0.1 | 4.6986 | 1.9787 |
| screened | 0.1 | -0.1 | 4.7036 | 1.9759 |
| screened | -0.1 | 0.1 | 4.6959 | 1.9878 |

Half the sum of the two kinds of shift's slopes is the answer to ↑ alone, and half their difference that to ↓ alone. With a row for each spin that answers and a column for each that is shifted, χ₀ = [[0.0300, 0.0000], [0.0000, 0.0650]] and χ = [[0.0250, -0.0135], [-0.0135, 0.0460]]. Moving the printed numbers at random by their rounding moves J by more than 0.3 eV, so these matrices give none.

#### Mo (atom 30), in a cell of 34 atoms

The cell is the primitive one, which puts the shifted atom's nearest image 7.54 Å away, and the k-mesh is 2×2×2. The shifted atom is made a species of its own, so these outputs number the ions anew, with it as ion 1. Of the other Mo, ion 31 lies 3.8 Å from it, ion 32 lies 5.91 Å from it, ion 33 lies 3.76 Å from it, ion 34 lies 3.75 Å from it.

The main lines of the ground state's input and its cycles, both from its last start if it needed several, the shell's occupation matrix for each spin, and the charges and moments:

```
ENCUT = 500
LASPH = True
LMAXMIX = 6
EDIFF = 1.0199999999999999e-05
ISMEAR = 0
SIGMA = 0.03
ISPIN = 2
METAGGA = R2SCAN
LDAU = True
LDAUTYPE = 3
LDAUL = 2 -1 -1 2
LDAUU = 0 0 0 0
LDAUJ = 0 0 0 0
ISTART = 1
ICHARG = 0
```

```
       N       E                     dE             d eps       ncg     rms          rms(c)
DAV:   1    -0.344584488492E+03   -0.34458E+03   -0.12120E-05  5100   0.253E-02    0.326E-03
DAV:   2    -0.344584488742E+03   -0.24962E-06   -0.33137E-07  3600   0.652E-03    0.294E-03
DAV:   3    -0.344584488828E+03   -0.86213E-07   -0.76921E-07  3840   0.157E-02    0.211E-03
DAV:   4    -0.344584488694E+03    0.13457E-06   -0.19098E-07  3810   0.437E-03    0.209E-03
DAV:   5    -0.344584488627E+03    0.66666E-07   -0.95240E-08  3840   0.442E-03
   1 F= -.34458449E+03 E0= -.34458449E+03  d E =-.827914E-21  mag=    19.0000
```

```
spin component  1
  0.7637  0.0357 -0.0700  0.0715  0.0701
  0.0357  0.6305  0.2458 -0.0214  0.0994
 -0.0700  0.2458  0.3467 -0.0327  0.0424
  0.0715 -0.0214 -0.0327  0.2182 -0.0039
  0.0701  0.0994  0.0424 -0.0039  0.2154
spin component  2
  0.0689 -0.0097  0.0092 -0.0160 -0.0079
 -0.0097  0.0875 -0.0321  0.0091 -0.0204
  0.0092 -0.0321  0.1252 -0.0094  0.0036
 -0.0160  0.0091 -0.0094  0.1627 -0.0081
 -0.0079 -0.0204  0.0036 -0.0081  0.1500
```

```
 total charge
# of ion       s       p       d       f       tot
    1        2.081   6.009   2.730   0.070  10.890
   31        2.080   6.008   2.708   0.070  10.866
   32        2.089   6.021   2.725   0.079  10.914
   33        2.088   6.023   2.739   0.081  10.930
   34        2.079   6.006   2.711   0.068  10.864

 magnetization (x)
# of ion       s       p       d       f       tot
    1        0.007  -0.003   1.566   0.002   1.572
   31        0.007  -0.002   1.549   0.002   1.557
   32        0.008  -0.003   1.537   0.003   1.544
   33        0.007  -0.003   1.540   0.003   1.546
   34        0.007  -0.002   1.563   0.002   1.570
```

The two traces add to 2.1745 + 0.5943 = 2.7688 d electrons. The table of charges is a slightly different projection, and has 2.730. A run with the density held has this input, and a self-consistent one ICHARG = 1 in place of 11:

```
ENCUT = 500
LASPH = True
LMAXMIX = 6
EDIFF = 1.0199999999999999e-05
ISMEAR = 0
SIGMA = 0.03
ISPIN = 2
METAGGA = R2SCAN
LDAU = True
LDAUTYPE = 3
LDAUL = 2 -1 -1 2
LDAUU = 0.1 0.0 0.0 0.0
LDAUJ = 0.1 0.0 0.0 0.0
ISTART = 1
ICHARG = 11
```

With the density held, and LDAUU = 0 and LDAUJ = 0, which should give back the ground state:

```
DAV:   5    -0.344584488638E+03   -0.29104E-08   -0.29115E-08  3810   0.207E-03
DAV:   6    -0.344584488640E+03   -0.22774E-08   -0.24504E-08  3840   0.204E-03
   1 F= -.34458449E+03 E0= -.34458449E+03  d E =-.949033E-21  mag=    19.0000

 total charge
# of ion       s       p       d       f       tot
    1        2.081   6.009   2.730   0.070  10.890
   31        2.080   6.008   2.708   0.070  10.866
   32        2.089   6.021   2.725   0.079  10.914
   33        2.088   6.023   2.739   0.081  10.930
   34        2.079   6.006   2.711   0.068  10.864

 magnetization (x)
# of ion       s       p       d       f       tot
    1        0.007  -0.003   1.566   0.002   1.572
   31        0.007  -0.002   1.549   0.002   1.557
   32        0.008  -0.003   1.537   0.003   1.544
   33        0.007  -0.003   1.540   0.003   1.546
   34        0.007  -0.002   1.563   0.002   1.570
```

With the density held, and LDAUU = 0.1 and LDAUJ = 0.1:

```
DAV:   5    -0.344862456226E+03   -0.44107E-07   -0.44021E-07  3840   0.789E-03
DAV:   6    -0.344862456259E+03   -0.33062E-07   -0.33336E-07  3765   0.648E-03
   1 F= -.34486246E+03 E0= -.34486246E+03  d E =-.978210E-21  mag=    19.0000

 total charge
# of ion       s       p       d       f       tot
    1        2.081   6.008   2.751   0.070  10.911
   31        2.080   6.008   2.706   0.070  10.864
   32        2.089   6.021   2.725   0.079  10.914
   33        2.088   6.023   2.738   0.081  10.929
   34        2.079   6.006   2.709   0.068  10.863

 magnetization (x)
# of ion       s       p       d       f       tot
    1        0.007  -0.003   1.571   0.002   1.577
   31        0.007  -0.002   1.548   0.002   1.555
   32        0.008  -0.003   1.537   0.003   1.544
   33        0.007  -0.003   1.538   0.003   1.544
   34        0.007  -0.002   1.562   0.002   1.569
```

With the density held, and LDAUU = -0.1 and LDAUJ = -0.1:

```
DAV:   5    -0.344308683280E+03   -0.43219E-07   -0.43277E-07  3825   0.799E-03
DAV:   6    -0.344308683313E+03   -0.33069E-07   -0.32744E-07  3840   0.646E-03
   1 F= -.34430868E+03 E0= -.34430868E+03  d E =-.916557E-21  mag=    19.0000

 total charge
# of ion       s       p       d       f       tot
    1        2.081   6.009   2.709   0.070  10.868
   31        2.080   6.008   2.709   0.070  10.867
   32        2.089   6.021   2.725   0.079  10.914
   33        2.088   6.023   2.740   0.081  10.931
   34        2.079   6.006   2.712   0.068  10.865

 magnetization (x)
# of ion       s       p       d       f       tot
    1        0.007  -0.003   1.561   0.002   1.567
   31        0.007  -0.002   1.551   0.002   1.558
   32        0.008  -0.003   1.537   0.003   1.544
   33        0.007  -0.003   1.541   0.003   1.547
   34        0.007  -0.002   1.564   0.002   1.571
```

Self-consistent, with LDAUU = 0.1 and LDAUJ = 0.1:

```
DAV:   9    -0.344861828477E+03    0.14628E-05   -0.38901E-06  3870   0.297E-02    0.657E-03
DAV:  10    -0.344861829471E+03   -0.99414E-06   -0.19524E-06  3765   0.209E-02
   1 F= -.34486183E+03 E0= -.34486183E+03  d E =-.709131E-21  mag=    19.0000

spin component  1
  0.7645  0.0356 -0.0700  0.0715  0.0700
  0.0356  0.6314  0.2456 -0.0214  0.0995
 -0.0700  0.2456  0.3481 -0.0326  0.0422
  0.0715 -0.0214 -0.0326  0.2195 -0.0039
  0.0700  0.0995  0.0422 -0.0039  0.2166
spin component  2
  0.0694 -0.0098  0.0092 -0.0161 -0.0080
 -0.0098  0.0880 -0.0322  0.0091 -0.0205
  0.0092 -0.0322  0.1259 -0.0094  0.0036
 -0.0161  0.0091 -0.0094  0.1636 -0.0082
 -0.0080 -0.0205  0.0036 -0.0082  0.1508
```

The traces are 2.1801 + 0.5977 = 2.7778.

Self-consistent, with LDAUU = -0.1 and LDAUJ = -0.1:

```
DAV:   9    -0.344308071353E+03   -0.40192E-05   -0.37112E-06  3795   0.275E-02    0.607E-03
DAV:  10    -0.344308069771E+03    0.15821E-05   -0.18712E-06  3750   0.213E-02
   1 F= -.34430807E+03 E0= -.34430807E+03  d E =-.132146E-10  mag=    19.0000

spin component  1
  0.7628  0.0359 -0.0700  0.0715  0.0703
  0.0359  0.6295  0.2461 -0.0214  0.0993
 -0.0700  0.2461  0.3453 -0.0329  0.0426
  0.0715 -0.0214 -0.0329  0.2169 -0.0039
  0.0703  0.0993  0.0426 -0.0039  0.2141
spin component  2
  0.0684 -0.0097  0.0091 -0.0159 -0.0079
 -0.0097  0.0870 -0.0320  0.0091 -0.0204
  0.0091 -0.0320  0.1245 -0.0093  0.0036
 -0.0159  0.0091 -0.0093  0.1619 -0.0081
 -0.0079 -0.0204  0.0036 -0.0081  0.1492
```

The traces are 2.1686 + 0.5910 = 2.7596.

With the density held, and LDAUU = 0.05 and LDAUJ = 0.05:

```
DAV:   5    -0.344723200098E+03   -0.19143E-07   -0.19013E-07  3825   0.557E-03
DAV:   6    -0.344723200112E+03   -0.13635E-07   -0.13870E-07  3840   0.449E-03
   1 F= -.34472320E+03 E0= -.34472320E+03  d E =-.961101E-21  mag=    19.0000

 total charge
# of ion       s       p       d       f       tot
    1        2.081   6.008   2.740   0.070  10.900
   31        2.080   6.008   2.707   0.070  10.865
   32        2.089   6.021   2.725   0.079  10.914
   33        2.088   6.023   2.738   0.081  10.929
   34        2.079   6.006   2.710   0.068  10.863

 magnetization (x)
# of ion       s       p       d       f       tot
    1        0.007  -0.003   1.569   0.002   1.575
   31        0.007  -0.002   1.549   0.002   1.556
   32        0.008  -0.003   1.537   0.003   1.544
   33        0.007  -0.003   1.539   0.003   1.545
   34        0.007  -0.002   1.562   0.002   1.570
```

With the density held, and LDAUU = -0.05 and LDAUJ = -0.05:

```
DAV:   5    -0.344446317634E+03   -0.18830E-07   -0.18712E-07  3810   0.560E-03
DAV:   6    -0.344446317647E+03   -0.13548E-07   -0.13573E-07  3810   0.451E-03
   1 F= -.34444632E+03 E0= -.34444632E+03  d E =-.928499E-21  mag=    19.0000

 total charge
# of ion       s       p       d       f       tot
    1        2.081   6.009   2.719   0.070  10.879
   31        2.080   6.008   2.709   0.070  10.867
   32        2.089   6.021   2.725   0.079  10.914
   33        2.088   6.023   2.740   0.081  10.931
   34        2.079   6.006   2.711   0.068  10.865

 magnetization (x)
# of ion       s       p       d       f       tot
    1        0.007  -0.003   1.564   0.002   1.570
   31        0.007  -0.002   1.550   0.002   1.558
   32        0.008  -0.003   1.537   0.003   1.544
   33        0.007  -0.003   1.540   0.003   1.546
   34        0.007  -0.002   1.563   0.002   1.571
```

Self-consistent, with LDAUU = 0.05 and LDAUJ = 0.05:

```
DAV:   9    -0.344723043568E+03   -0.10623E-05   -0.18149E-06  3750   0.168E-02    0.311E-03
DAV:  10    -0.344723045207E+03   -0.16392E-05   -0.11064E-06  3750   0.141E-02
   1 F= -.34472305E+03 E0= -.34472305E+03  d E =-.847296E-21  mag=    19.0000

spin component  1
  0.7641  0.0357 -0.0700  0.0715  0.0701
  0.0357  0.6310  0.2457 -0.0214  0.0995
 -0.0700  0.2457  0.3474 -0.0326  0.0423
  0.0715 -0.0214 -0.0326  0.2189 -0.0039
  0.0701  0.0995  0.0423 -0.0039  0.2160
spin component  2
  0.0692 -0.0097  0.0092 -0.0160 -0.0080
 -0.0097  0.0878 -0.0322  0.0091 -0.0205
  0.0092 -0.0322  0.1256 -0.0094  0.0036
 -0.0160  0.0091 -0.0094  0.1631 -0.0081
 -0.0080 -0.0205  0.0036 -0.0081  0.1504
```

The traces are 2.1774 + 0.5961 = 2.7735.

Self-consistent, with LDAUU = -0.05 and LDAUJ = -0.05:

```
DAV:   9    -0.344446165599E+03   -0.23449E-06   -0.17999E-06  3705   0.170E-02    0.303E-03
DAV:  10    -0.344446164315E+03    0.12836E-05   -0.11125E-06  3765   0.141E-02
   1 F= -.34444616E+03 E0= -.34444616E+03  d E =-.122719E-20  mag=    19.0000

spin component  1
  0.7632  0.0358 -0.0700  0.0715  0.0702
  0.0358  0.6300  0.2460 -0.0214  0.0994
 -0.0700  0.2460  0.3460 -0.0328  0.0425
  0.0715 -0.0214 -0.0328  0.2176 -0.0039
  0.0702  0.0994  0.0425 -0.0039  0.2148
spin component  2
  0.0687 -0.0097  0.0091 -0.0160 -0.0079
 -0.0097  0.0872 -0.0320  0.0091 -0.0204
  0.0091 -0.0320  0.1248 -0.0094  0.0036
 -0.0160  0.0091 -0.0094  0.1623 -0.0081
 -0.0079 -0.0204  0.0036 -0.0081  0.1496
```

The traces are 2.1716 + 0.5926 = 2.7642.

With the density held, and LDAUU = 0.1 and LDAUJ = -0.1:

```
DAV:   5    -0.344743580235E+03   -0.44383E-07   -0.44090E-07  3825   0.798E-03
DAV:   6    -0.344743580269E+03   -0.33411E-07   -0.33441E-07  3840   0.649E-03
   1 F= -.34474358E+03 E0= -.34474358E+03  d E =-.840659E-21  mag=    19.0000

 total charge
# of ion       s       p       d       f       tot
    1        2.081   6.009   2.735   0.070  10.895
   31        2.080   6.008   2.706   0.070  10.864
   32        2.089   6.021   2.725   0.079  10.914
   33        2.088   6.023   2.738   0.081  10.929
   34        2.079   6.006   2.709   0.068  10.863

 magnetization (x)
# of ion       s       p       d       f       tot
    1        0.007  -0.003   1.588   0.002   1.593
   31        0.007  -0.002   1.548   0.002   1.555
   32        0.008  -0.003   1.537   0.003   1.544
   33        0.007  -0.003   1.538   0.003   1.544
   34        0.007  -0.002   1.562   0.002   1.569
```

With the density held, and LDAUU = -0.1 and LDAUJ = 0.1:

```
DAV:   5    -0.344427559270E+03   -0.43205E-07   -0.43207E-07  3840   0.790E-03
DAV:   6    -0.344427559303E+03   -0.32691E-07   -0.32638E-07  3765   0.644E-03
   1 F= -.34442756E+03 E0= -.34442756E+03  d E =-.106658E-20  mag=    19.0000

 total charge
# of ion       s       p       d       f       tot
    1        2.081   6.009   2.725   0.070  10.885
   31        2.080   6.008   2.709   0.070  10.867
   32        2.089   6.021   2.725   0.079  10.914
   33        2.088   6.023   2.740   0.081  10.931
   34        2.079   6.006   2.712   0.068  10.865

 magnetization (x)
# of ion       s       p       d       f       tot
    1        0.007  -0.003   1.545   0.002   1.551
   31        0.007  -0.002   1.551   0.002   1.558
   32        0.008  -0.003   1.537   0.003   1.544
   33        0.007  -0.003   1.541   0.003   1.547
   34        0.007  -0.002   1.564   0.002   1.571
```

Self-consistent, with LDAUU = 0.1 and LDAUJ = -0.1:

```
DAV:   9    -0.344743803242E+03    0.10870E-05   -0.39267E-06  3765   0.239E-02    0.351E-03
DAV:  10    -0.344743803377E+03   -0.13460E-06   -0.24204E-06  3765   0.215E-02
   1 F= -.34474380E+03 E0= -.34474380E+03  d E =-.725662E-21  mag=    19.0000

spin component  1
  0.7655  0.0354 -0.0700  0.0714  0.0698
  0.0354  0.6325  0.2450 -0.0213  0.0996
 -0.0700  0.2450  0.3503 -0.0323  0.0418
  0.0714 -0.0213 -0.0323  0.2218 -0.0040
  0.0698  0.0996  0.0418 -0.0040  0.2186
spin component  2
  0.0673 -0.0095  0.0090 -0.0157 -0.0078
 -0.0095  0.0857 -0.0317  0.0090 -0.0203
  0.0090 -0.0317  0.1226 -0.0093  0.0037
 -0.0157  0.0090 -0.0093  0.1597 -0.0080
 -0.0078 -0.0203  0.0037 -0.0080  0.1473
```

The traces are 2.1887 + 0.5826 = 2.7713.

Self-consistent, with LDAUU = -0.1 and LDAUJ = 0.1:

```
DAV:   9    -0.344427789839E+03   -0.28213E-05   -0.39122E-06  3720   0.241E-02    0.345E-03
DAV:  10    -0.344427790485E+03   -0.64600E-06   -0.25356E-06  3705   0.232E-02
   1 F= -.34442779E+03 E0= -.34442779E+03  d E =-.934105E-11  mag=    19.0000

spin component  1
  0.7618  0.0361 -0.0700  0.0717  0.0705
  0.0361  0.6285  0.2466 -0.0215  0.0993
 -0.0700  0.2466  0.3432 -0.0331  0.0430
  0.0717 -0.0215 -0.0331  0.2146 -0.0038
  0.0705  0.0993  0.0430 -0.0038  0.2122
spin component  2
  0.0706 -0.0099  0.0093 -0.0162 -0.0081
 -0.0099  0.0893 -0.0325  0.0092 -0.0206
  0.0093 -0.0325  0.1278 -0.0094  0.0035
 -0.0162  0.0092 -0.0094  0.1658 -0.0082
 -0.0081 -0.0206  0.0035 -0.0082  0.1528
```

The traces are 2.1603 + 0.6063 = 2.7666.

For shifts of ±0.1 eV, χ₀ = (2.751 − 2.709) / 0.2 = 0.21000 and χ = (2.7778 − 2.7596) / 0.2 = 0.09100 electrons per eV. So U = 1/χ − 1/χ₀ = 10.99 − 4.76 = 6.23 eV, which the rounding of the printed numbers leaves uncertain by 0.09.

The energy falls by Nα + χα²/2, so the last cycles' energies give the same quantities by another road: χ₀ = (2 × (-344.5844886) − (-344.8624563) − (-344.3086833)) / 0.1² = 0.21623, and χ = (2 × (-344.5844886) − (-344.8618295) − (-344.3080698)) / 0.1² = 0.09220. From these U = 6.22 eV.

For shifts of ±0.05 eV, χ₀ = (2.740 − 2.719) / 0.1 = 0.21000 and χ = (2.7735 − 2.7642) / 0.1 = 0.09300 electrons per eV. So U = 1/χ − 1/χ₀ = 10.75 − 4.76 = 5.99 eV, which the rounding of the printed numbers leaves uncertain by 0.18.

The energy falls by Nα + χα²/2, so the last cycles' energies give the same quantities by another road: χ₀ = (2 × (-344.5844886) − (-344.7232001) − (-344.4463176)) / 0.05² = 0.21619, and χ = (2 × (-344.5844886) − (-344.7230452) − (-344.4461643)) / 0.05² = 0.09291. From these U = 6.14 eV.

For Hund's J the two spins are counted apart. With the density held they are half the sum and half the difference of the charge and the moment.

| Run | Lowering of ↑ (eV) | Of ↓ (eV) | ↑ electrons | ↓ electrons |
| --- | --- | --- | --- | --- |
| bare | 0.1 | 0.1 | 2.1610 | 0.5900 |
| bare | -0.1 | -0.1 | 2.1350 | 0.5740 |
| bare | 0.1 | -0.1 | 2.1615 | 0.5735 |
| bare | -0.1 | 0.1 | 2.1350 | 0.5900 |
| screened | 0.1 | 0.1 | 2.1801 | 0.5977 |
| screened | -0.1 | -0.1 | 2.1686 | 0.5910 |
| screened | 0.1 | -0.1 | 2.1887 | 0.5826 |
| screened | -0.1 | 0.1 | 2.1603 | 0.6063 |

Half the sum of the two kinds of shift's slopes is the answer to ↑ alone, and half their difference that to ↓ alone. With a row for each spin that answers and a column for each that is shifted, χ₀ = [[0.1313, -0.0013], [-0.0013, 0.0813]] and χ = [[0.0997, -0.0423], [-0.0425, 0.0760]]. Then f = χ⁻¹ − χ₀⁻¹ = [[5.52, 7.19], [7.23, 4.93]] eV, and J = (f↑↓ + f↓↑ − f↑↑ − f↓↓) / 4 = 0.99 eV. With no numerical error f↑↓ and f↓↑ would be equal. That formula weighs the two spins equally. Under opposite shifts they really change by a = 0.1420 and b = -0.1185 per eV, and with those weights J = −((f↑↑ − f↓↑)a + (f↑↓ − f↓↓)b) / (2(a − b)) = 0.98 eV. The latter is the one quoted, and moving the printed numbers at random by their rounding moves it by 0.052 eV.

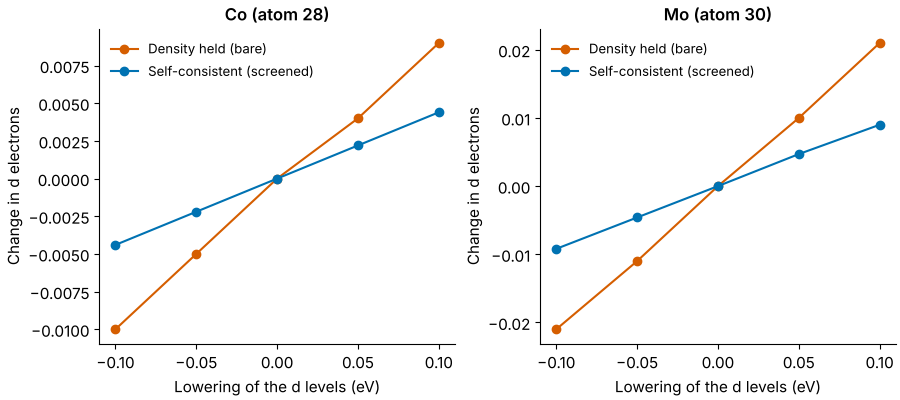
The electrons that one atom's shell gains as its levels are lowered, in the cell of 34 atoms. U is the inverse slope of the screened line less that of the bare one.

#### Results of the linear response

Co (atom 28) has U = 11.85 eV in the cell of 34 atoms, from the energies, since the counts have too few digits. Its errors are 0.35 eV from the difference between counts and energies, 0.13 eV from halving the shift (by the energies), or 0.37 eV in quadrature.

Mo (atom 30) has U = 6.23 eV in the cell of 34 atoms, from the counts. Its errors are 0.09 eV from the printed digits, 0.01 eV from the difference between counts and energies, 0.08 eV from halving the shift (by the energies), or 0.12 eV in quadrature. Its J is 0.98 ± 0.05 eV, with 0.05 from the printed digits, 0.01 from the weighting of the spins.

### The U that is adopted

All of this crystal's polymorphs share one U for each element, so that their results can be compared. It was fixed on polymorph S73, and is rounded to 0.1 eV. Co takes the U that matches HSE06's moment, since a d shell's sharing of electrons with its neighbours sets bond lengths and magnetic couplings. Mo takes the lowest U that gives half of HSE06's gap, which by convention is the least that a shell is given.

| Element | U (eV) | Fixed by |
| --- | --- | --- |
| Co | 2.5 | HSE06's moment |
| Mo | 1.3 | half of HSE06's gap |

### Wall times of this state's scan and responses

```
VASP, r²SCAN+U at U = 4 eV, begun from free atoms: 34 atoms, 2×2×2 k-mesh, 457 s with any restarts, on 60 CPU cores (Intel(R) Xeon(R) Processor)
VASP, r²SCAN+U at U = 2 eV, begun from another U's orbitals: 34 atoms, 2×2×2 k-mesh, 115 s with any restarts, on 60 CPU cores (Intel(R) Xeon(R) Processor)
VASP, r²SCAN+U at U = 0 eV, begun from another U's orbitals: 34 atoms, 2×2×2 k-mesh, 142 s with any restarts, on 60 CPU cores (Intel(R) Xeon(R) Processor)
VASP, r²SCAN+U at U = 6 eV, begun from another U's orbitals: 34 atoms, 2×2×2 k-mesh, 108 s with any restarts, on 60 CPU cores (Intel(R) Xeon(R) Processor)
VASP, r²SCAN+U at U = 8 eV, begun from another U's orbitals: 34 atoms, 2×2×2 k-mesh, 141 s with any restarts, on 60 CPU cores (Intel(R) Xeon(R) Processor)
VASP, r²SCAN+U at U = 10 eV, begun from another U's orbitals: 34 atoms, 2×2×2 k-mesh, 119 s with any restarts, on 60 CPU cores (Intel(R) Xeon(R) Processor)
VASP, HSE06, begun from r²SCAN+U's orbitals: 34 atoms, 2×2×2 k-mesh, 1659 s with any restarts, on 60 CPU cores (Intel(R) Xeon(R) Processor)
VASP, r²SCAN's ground state, from free atoms: 34 atoms, 2×2×2 k-mesh, 703 s with any restarts, on 60 CPU cores (Intel(R) Xeon(R) Processor)
VASP, r²SCAN, with the density held, after a shift of 0 eV on atom 28: 34 atoms, 2×2×2 k-mesh, 28 s with any restarts, on 60 CPU cores (Intel(R) Xeon(R) Processor)
VASP, r²SCAN, with the density held, after a shift of 0.1 eV on atom 28: 34 atoms, 2×2×2 k-mesh, 31 s with any restarts, on 60 CPU cores (Intel(R) Xeon(R) Processor)
VASP, r²SCAN, with the density held, after a shift of -0.1 eV on atom 28: 34 atoms, 2×2×2 k-mesh, 30 s with any restarts, on 60 CPU cores (Intel(R) Xeon(R) Processor)
VASP, r²SCAN, self-consistent, after a shift of 0.1 eV on atom 28: 34 atoms, 2×2×2 k-mesh, 58 s with any restarts, on 60 CPU cores (Intel(R) Xeon(R) Processor)
VASP, r²SCAN, self-consistent, after a shift of -0.1 eV on atom 28: 34 atoms, 2×2×2 k-mesh, 62 s with any restarts, on 60 CPU cores (Intel(R) Xeon(R) Processor)
VASP, r²SCAN, with the density held, after a shift of 0.05 eV on atom 28: 34 atoms, 2×2×2 k-mesh, 27 s with any restarts, on 60 CPU cores (Intel(R) Xeon(R) Processor)
VASP, r²SCAN, with the density held, after a shift of -0.05 eV on atom 28: 34 atoms, 2×2×2 k-mesh, 28 s with any restarts, on 60 CPU cores (Intel(R) Xeon(R) Processor)
VASP, r²SCAN, self-consistent, after a shift of 0.05 eV on atom 28: 34 atoms, 2×2×2 k-mesh, 57 s with any restarts, on 60 CPU cores (Intel(R) Xeon(R) Processor)
VASP, r²SCAN, self-consistent, after a shift of -0.05 eV on atom 28: 34 atoms, 2×2×2 k-mesh, 57 s with any restarts, on 60 CPU cores (Intel(R) Xeon(R) Processor)
VASP, r²SCAN, with the density held, after opposite shifts of 0.1 eV on atom 28: 34 atoms, 2×2×2 k-mesh, 36 s with any restarts, on 60 CPU cores (Intel(R) Xeon(R) Processor)
VASP, r²SCAN, with the density held, after opposite shifts of -0.1 eV on atom 28: 34 atoms, 2×2×2 k-mesh, 41 s with any restarts, on 60 CPU cores (Intel(R) Xeon(R) Processor)
VASP, r²SCAN, self-consistent, after opposite shifts of 0.1 eV on atom 28: 34 atoms, 2×2×2 k-mesh, 72 s with any restarts, on 60 CPU cores (Intel(R) Xeon(R) Processor)
VASP, r²SCAN, self-consistent, after opposite shifts of -0.1 eV on atom 28: 34 atoms, 2×2×2 k-mesh, 60 s with any restarts, on 60 CPU cores (Intel(R) Xeon(R) Processor)
VASP, r²SCAN's ground state, from free atoms: 34 atoms, 2×2×2 k-mesh, 3143 s with any restarts, on 60 CPU cores (Intel(R) Xeon(R) Processor)
VASP, r²SCAN, with the density held, after a shift of 0 eV on atom 30: 34 atoms, 2×2×2 k-mesh, 43 s with any restarts, on 60 CPU cores (Intel(R) Xeon(R) Processor)
VASP, r²SCAN, with the density held, after a shift of 0.1 eV on atom 30: 34 atoms, 2×2×2 k-mesh, 54 s with any restarts, on 60 CPU cores (Intel(R) Xeon(R) Processor)
VASP, r²SCAN, with the density held, after a shift of -0.1 eV on atom 30: 34 atoms, 2×2×2 k-mesh, 53 s with any restarts, on 60 CPU cores (Intel(R) Xeon(R) Processor)
VASP, r²SCAN, self-consistent, after a shift of 0.1 eV on atom 30: 34 atoms, 2×2×2 k-mesh, 100 s with any restarts, on 60 CPU cores (Intel(R) Xeon(R) Processor)
VASP, r²SCAN, self-consistent, after a shift of -0.1 eV on atom 30: 34 atoms, 2×2×2 k-mesh, 98 s with any restarts, on 60 CPU cores (Intel(R) Xeon(R) Processor)
VASP, r²SCAN, with the density held, after a shift of 0.05 eV on atom 30: 34 atoms, 2×2×2 k-mesh, 48 s with any restarts, on 60 CPU cores (Intel(R) Xeon(R) Processor)
VASP, r²SCAN, with the density held, after a shift of -0.05 eV on atom 30: 34 atoms, 2×2×2 k-mesh, 50 s with any restarts, on 60 CPU cores (Intel(R) Xeon(R) Processor)
VASP, r²SCAN, self-consistent, after a shift of 0.05 eV on atom 30: 34 atoms, 2×2×2 k-mesh, 89 s with any restarts, on 60 CPU cores (Intel(R) Xeon(R) Processor)
VASP, r²SCAN, self-consistent, after a shift of -0.05 eV on atom 30: 34 atoms, 2×2×2 k-mesh, 93 s with any restarts, on 60 CPU cores (Intel(R) Xeon(R) Processor)
VASP, r²SCAN, with the density held, after opposite shifts of 0.1 eV on atom 30: 34 atoms, 2×2×2 k-mesh, 53 s with any restarts, on 60 CPU cores (Intel(R) Xeon(R) Processor)
VASP, r²SCAN, with the density held, after opposite shifts of -0.1 eV on atom 30: 34 atoms, 2×2×2 k-mesh, 53 s with any restarts, on 60 CPU cores (Intel(R) Xeon(R) Processor)
VASP, r²SCAN, self-consistent, after opposite shifts of 0.1 eV on atom 30: 34 atoms, 2×2×2 k-mesh, 93 s with any restarts, on 60 CPU cores (Intel(R) Xeon(R) Processor)
VASP, r²SCAN, self-consistent, after opposite shifts of -0.1 eV on atom 30: 34 atoms, 2×2×2 k-mesh, 95 s with any restarts, on 60 CPU cores (Intel(R) Xeon(R) Processor)
```

### Limits

The open shells' moments start parallel. That need not be the lowest spin order, so gaps in another order or on another k-mesh will differ. There is no spin–orbit coupling, and the atoms are held where r²SCAN+rVV10 put them. The runs leave out rVV10. A U belongs to the projectors on which it acts, here those of VASP's Co_sv_GW, Mo_sv_GW, and doesn't carry over to another code or another PAW file. Only the atoms named were shifted. Any other kind of site may answer differently, which the errors leave out. A matched U is a fit to HSE06, and the linear response's is a curvature of r²SCAN's energy, so the two need not agree, and neither's error covers their difference. The scan gives the same U to every open shell, so its gaps answer to those shells together. The response is from one cell only, whose size is untested, for Co (atom 28), Mo (atom 30). The response's U is taken from the energies, as the counts have too few digits, for Co (atom 28). The moment on Co changes by only 0.0126 μB per eV, so it fixes the Hubbard U poorly. The gap reaches half of HSE06's only at U = 1.3 eV, above the U that matches Mo's moment. Mo's U is the one at which the scan that fixed it, on polymorph S73, reaches half of HSE06's gap with one U on the shells. In another state, or beside another shell's higher U, the gap may differ.

## Charges and bonding of Co3Mo5F26 in polymorph S73

It is one ordered structure, in space group P1.

Bader's analysis divides space at the surfaces across which the electron density has no gradient, so that each nucleus has a basin. The basins were found in the density of all electrons, rebuilt from the projector-augmented waves, with the weights of Yu and Trinkle in critic2. The smooth valence density was then added up in them, since a grid can't resolve the cusps at the nuclei.

The cell has 34 atoms, and these vectors in Å, which fix the axes x, y and z and all fractional coordinates: a₁ = (7.5447, 0.0419, 0.1067); a₂ = (0.9724, 7.4799, 0.0085); a₃ = (0.8533, 0.0765, 7.5135). The density is that of r²SCAN+rVV10 in VASP at 600 eV, on a 3×3×3 mesh of k-points, and is tabulated on a grid of 128×128×128 points. A Hubbard U − J of 2.5 eV on the d shell of Co and 1.3 eV on the d shell of Mo is added, as calculated in VASP for this composition (for Co chosen within the range tried to match HSE06's moment; for Mo chosen within the range tried to match half of HSE06's gap), and the structure is kept as it was relaxed, without a U and with the relaxation's own spins. The spins are in the lowest collinear order that was found for a cell of 34 atoms, with opposed sublattices.

```
       N       E                     dE             d eps       ncg     rms          rms(c)
DAV:   1     0.743204001529E+04    0.74320E+04   -0.16611E+05 16872   0.317E+03
DAV:   2     0.129050477258E+04   -0.61415E+04   -0.56653E+04 15171   0.137E+03
DAV:   3    -0.267267603892E+03   -0.15578E+04   -0.14657E+04 20217   0.713E+02
DAV:   4    -0.471297740242E+03   -0.20403E+03   -0.19438E+03 20475   0.299E+02
DAV:   5    -0.494414254254E+03   -0.23117E+02   -0.20852E+02 20433   0.769E+01
DAV:   6    -0.499674409562E+03   -0.52602E+01   -0.47583E+01 20496   0.371E+01    0.560E+01
DAV:   7    -0.354633057528E+03    0.14504E+03   -0.18638E+02 18138   0.155E+02    0.763E+01
DAV:   8    -0.326428590668E+03    0.28204E+02   -0.48589E+01 18939   0.176E+02    0.251E+01
DAV:   9    -0.326927807676E+03   -0.49922E+00   -0.52339E+01 19533   0.818E+01    0.329E+01
DAV:  10    -0.324433395904E+03    0.24944E+01   -0.16764E+01 20127   0.559E+01    0.205E+01
DAV:  11    -0.325194637638E+03   -0.76124E+00   -0.73053E+00 19911   0.369E+01    0.184E+01
DAV:  12    -0.325741550329E+03   -0.54691E+00   -0.21908E+00 19632   0.206E+01    0.125E+01
DAV:  13    -0.326476861170E+03   -0.73531E+00   -0.65828E-01 19812   0.841E+00    0.113E+01
DAV:  14    -0.328015860056E+03   -0.15390E+01   -0.21567E+00 19470   0.281E+01    0.593E+00
DAV:  15    -0.328256525032E+03   -0.24066E+00   -0.11205E+00 19938   0.141E+01    0.369E+00
DAV:  16    -0.328605934194E+03   -0.34941E+00   -0.25957E-01 18930   0.137E+01    0.202E+00
DAV:  17    -0.328645412419E+03   -0.39478E-01   -0.76196E-02 20316   0.470E+00    0.142E+00
DAV:  18    -0.328657541439E+03   -0.12129E-01   -0.35175E-02 19668   0.409E+00    0.753E-01
DAV:  19    -0.328667456295E+03   -0.99149E-02   -0.16756E-02 19866   0.262E+00    0.506E-01
DAV:  20    -0.328673210707E+03   -0.57544E-02   -0.51509E-03 19740   0.144E+00    0.430E-01
DAV:  21    -0.328678863229E+03   -0.56525E-02   -0.24214E-03 19074   0.146E+00    0.368E-01
DAV:  22    -0.328688128508E+03   -0.92653E-02   -0.87180E-03 19866   0.297E+00    0.273E-01
DAV:  23    -0.328693445025E+03   -0.53165E-02   -0.71350E-03 20019   0.215E+00    0.214E-01
DAV:  24    -0.328696143967E+03   -0.26989E-02   -0.27776E-03 19758   0.133E+00    0.161E-01
DAV:  25    -0.328698128876E+03   -0.19849E-02   -0.16736E-03 17373   0.140E+00    0.128E-01
DAV:  26    -0.328699019697E+03   -0.89082E-03   -0.11323E-03 17715   0.710E-01    0.103E-01
DAV:  27    -0.328699783127E+03   -0.76343E-03   -0.40823E-04 14106   0.624E-01    0.917E-02
DAV:  28    -0.328700823268E+03   -0.10401E-02   -0.99719E-04 15420   0.979E-01    0.769E-02
DAV:  29    -0.328701497120E+03   -0.67385E-03   -0.81292E-04 14097   0.627E-01    0.638E-02
DAV:  30    -0.328702107374E+03   -0.61025E-03   -0.68614E-04 14601   0.827E-01    0.546E-02
DAV:  31    -0.328702441389E+03   -0.33402E-03   -0.45136E-04 11910   0.435E-01    0.480E-02
DAV:  32    -0.328702696516E+03   -0.25513E-03   -0.16231E-04 11838   0.362E-01    0.438E-02
DAV:  33    -0.328702918955E+03   -0.22244E-03   -0.16520E-04 11046   0.374E-01    0.419E-02
DAV:  34    -0.328703106952E+03   -0.18800E-03   -0.10966E-04 10407   0.285E-01    0.392E-02
DAV:  35    -0.328703306629E+03   -0.19968E-03   -0.13515E-04 11208   0.300E-01    0.386E-02
DAV:  36    -0.328703276069E+03    0.30560E-04   -0.82379E-05  8958   0.104E-01    0.379E-02
DAV:  37    -0.328703210380E+03    0.65690E-04   -0.30721E-05  7653   0.102E-01    0.384E-02
DAV:  38    -0.328703348730E+03   -0.13835E-03   -0.26042E-05  7860   0.220E-01    0.377E-02
DAV:  39    -0.328703456580E+03   -0.10785E-03   -0.29397E-05  7707   0.168E-01    0.375E-02
DAV:  40    -0.328703794531E+03   -0.33795E-03   -0.26540E-04  9894   0.497E-01    0.382E-02
DAV:  41    -0.328703658547E+03    0.13598E-03   -0.53082E-05  8715   0.227E-01    0.372E-02
DAV:  42    -0.328703451940E+03    0.20661E-03   -0.84157E-05  9300   0.281E-01    0.370E-02
DAV:  43    -0.328702590406E+03    0.86153E-03   -0.12320E-03 12180   0.114E+00    0.413E-02
DAV:  44    -0.328702639887E+03   -0.49481E-04   -0.20186E-04 10074   0.113E-01    0.360E-02
DAV:  45    -0.328702864445E+03   -0.22456E-03   -0.10008E-04  9534   0.368E-01    0.367E-02
DAV:  46    -0.328702759013E+03    0.10543E-03   -0.26187E-05  7959   0.181E-01    0.359E-02
DAV:  47    -0.328702699126E+03    0.59887E-04   -0.76643E-05  9561   0.292E-01    0.333E-02
DAV:  48    -0.328702703850E+03   -0.47239E-05   -0.41077E-05  9363   0.398E-02
   1 F= -.32870270E+03 E0= -.32870270E+03  d E =-.444154E-18  mag=    -0.9998
```

This is critic2's table, with the atoms in order of atomic number. Volumes are in bohr³, each of 0.14818 Å³. The last column has the valence electrons in each basin, and the columns cp, ncp and mult, which label the sites, aren't used. Nor are Pop and Lap, the sums of the whole density and its Laplacian, which the cusps spoil.

```
* Integrated atomic properties
# Integrable properties 1 to 4
# Id   cp   ncp   Name  Z   mult     Volume            Pop             Lap          electrons
  1    1    1      F    9   --   9.04216655E+01  9.65503872E+00 -1.60760676E-01  7.68727431E+00
  2    2    2      F    9   --   7.77457116E+01  9.65321761E+00  3.30544531E-01  7.66226199E+00
  3    3    3      F    9   --   8.81255288E+01  9.73103445E+00 -1.50243074E-01  7.69149249E+00
  4    4    4      F    9   --   9.02427176E+01  9.68330388E+00 -1.86298328E-01  7.69040339E+00
  5    5    5      F    9   --   8.89510542E+01  9.67856123E+00  1.75857210E-01  7.69029331E+00
  6    6    6      F    9   --   9.14850234E+01  9.67804512E+00  7.45230056E-02  7.71015639E+00
  7    7    7      F    9   --   9.31417359E+01  9.69753751E+00  4.75372353E-01  7.71494470E+00
  8    8    8      F    9   --   9.47080846E+01  9.67347505E+00 -4.17532082E-01  7.71803081E+00
  9    9    9      F    9   --   9.20828557E+01  9.67456478E+00  1.46117841E-01  7.71717781E+00
  10   10   10     F    9   --   7.98847045E+01  9.66636539E+00  2.26305478E-02  7.70396759E+00
  11   11   11     F    9   --   8.14221285E+01  9.67282180E+00  3.03350758E-01  7.66738566E+00
  12   12   12     F    9   --   9.07809167E+01  9.69873310E+00  1.06338649E-01  7.68610326E+00
  13   13   13     F    9   --   9.26417352E+01  9.80303530E+00 -1.51510579E-01  7.69138720E+00
  14   14   14     F    9   --   8.90651538E+01  9.72101227E+00  2.58054534E-01  7.70072657E+00
  15   15   15     F    9   --   8.40668434E+01  9.81217992E+00 -1.43950619E-01  7.67829535E+00
  16   16   16     F    9   --   8.46486775E+01  9.60852999E+00  7.76124121E-02  7.63838628E+00
  17   17   17     F    9   --   8.80957731E+01  9.66978016E+00  1.26002279E-01  7.69337516E+00
  18   18   18     F    9   --   8.55246661E+01  9.71499655E+00 -2.53538845E-01  7.68450773E+00
  19   19   19     F    9   --   9.40659149E+01  9.71099865E+00 -5.70526005E-02  7.71946472E+00
  20   20   20     F    9   --   8.62812764E+01  9.70841487E+00  5.90973880E-02  7.68364125E+00
  21   21   21     F    9   --   8.86273037E+01  9.64150872E+00 -5.43974207E-02  7.66648017E+00
  22   22   22     F    9   --   9.90096123E+01  9.67891422E+00  4.22436634E-02  7.68561242E+00
  23   23   23     F    9   --   9.12852509E+01  9.65316511E+00  6.35409369E-02  7.68489692E+00
  24   24   24     F    9   --   9.09924099E+01  9.66159082E+00 -2.74695056E-01  7.68730873E+00
  25   25   25     F    9   --   9.36513235E+01  9.71588091E+00  5.40576621E-02  7.69688811E+00
  26   26   26     F    9   --   9.66539110E+01  9.65832182E+00  4.86066017E-02  7.69410379E+00
  27   27   27     Co   27  --   6.10552308E+01  2.45613238E+01  1.85459951E-01  1.53943483E+01
  28   28   28     Co   27  --   6.16391445E+01  2.50327008E+01  2.54876166E-02  1.54022289E+01
  29   29   29     Co   27  --   6.08721067E+01  2.47247335E+01 -5.19159379E-01  1.53893227E+01
  30   30   30     Mo   42  --   6.73177282E+01  3.79577234E+01 -1.15820983E-01  1.13795926E+01
  31   31   31     Mo   42  --   6.87456262E+01  3.82167245E+01 -3.66726741E-01  1.13618050E+01
  32   32   32     Mo   42  --   7.16759762E+01  3.78226236E+01  3.18123420E-01  1.13778780E+01
  33   33   33     Mo   42  --   7.09652583E+01  3.83059446E+01 -8.28374701E-02  1.13823165E+01
  34   34   34     Mo   42  --   6.88801908E+01  3.82327191E+01  4.15024923E-02  1.13679432E+01
------------------------------------------------------------------------------------------------
  Sum                            2.85475324E+03  5.16775521E+02 -2.80400356E-11  3.03000001E+02
```

critic2 took 4.6 s, reading the grids included, with 16 threads (Intel(R) Xeon(R) Processor).

The basins hold 303.000 of the cell's 303 valence electrons, and fill 423.03 of its 423.03 Å³. An atom's charge is the valence count that the calculation gives it, less the electrons N in its basin. Its radius is that of a sphere of the basin's volume.

The moments are sums of VASP's spin density in soft-edged spheres round the atoms, as large as can be without overlapping (radii Co 0.90 Å, Mo 0.86 Å). They miss the spin between the spheres, so they can lie below VASP's projected moments.

| Site | Atoms | Fractional position | Valence | N | Charge (e) | Volume (Å³) | Radius (Å) | Moment in a sphere (μB) |
| --- | --- | --- | --- | --- | --- | --- | --- | --- |
| Co1 | 1 | 0.491 0.387 0.998 | 17 | 15.394 | +1.606 | 9.05 | 1.29 | +2.64 |
| Co2 | 1 | 0.991 0.419 0.486 | 17 | 15.402 | +1.598 | 9.13 | 1.30 | +2.64 |
| Co3 | 1 | 0.474 0.904 0.534 | 17 | 15.389 | +1.611 | 9.02 | 1.29 | +2.64 |
| Mo1 | 1 | 0.049 0.949 0.967 | 14 | 11.380 | +2.620 | 9.98 | 1.34 | -1.07 |
| Mo2 | 1 | 0.557 0.875 0.018 | 14 | 11.362 | +2.638 | 10.19 | 1.34 | -1.04 |
| Mo3 | 1 | 0.494 0.403 0.496 | 14 | 11.378 | +2.622 | 10.62 | 1.36 | -1.03 |
| Mo4 | 1 | 0.982 0.917 0.485 | 14 | 11.382 | +2.618 | 10.52 | 1.36 | -1.04 |
| Mo5 | 1 | 0.979 0.466 0.985 | 14 | 11.368 | +2.632 | 10.21 | 1.35 | -1.04 |
| F1 | 1 | 0.472 0.644 0.078 | 7 | 7.687 | -0.687 | 13.40 | 1.47 | 0.00 |
| F2 | 1 | 0.779 0.998 0.049 | 7 | 7.662 | -0.662 | 11.52 | 1.40 | -0.01 |
| F3 | 1 | 0.757 0.377 0.931 | 7 | 7.691 | -0.691 | 13.06 | 1.46 | 0.00 |
| F4 | 1 | 0.235 0.827 0.488 | 7 | 7.690 | -0.690 | 13.37 | 1.47 | -0.01 |
| F5 | 1 | 0.417 0.171 0.553 | 7 | 7.690 | -0.690 | 13.18 | 1.47 | 0.00 |
| F6 | 1 | 0.059 0.387 0.735 | 7 | 7.710 | -0.710 | 13.56 | 1.48 | -0.03 |
| F7 | 1 | 0.909 0.494 0.248 | 7 | 7.715 | -0.715 | 13.80 | 1.49 | -0.03 |
| F8 | 1 | 0.245 0.466 0.425 | 7 | 7.718 | -0.718 | 14.03 | 1.50 | -0.02 |
| F9 | 1 | 0.560 0.816 0.761 | 7 | 7.717 | -0.717 | 13.65 | 1.48 | -0.03 |
| F10 | 1 | 0.788 0.691 0.981 | 7 | 7.704 | -0.704 | 11.84 | 1.41 | -0.02 |
| F11 | 1 | 0.282 0.929 0.074 | 7 | 7.667 | -0.667 | 12.07 | 1.42 | -0.02 |
| F12 | 1 | 0.561 0.641 0.456 | 7 | 7.686 | -0.686 | 13.45 | 1.48 | 0.00 |
| F13 | 1 | 0.501 0.126 0.937 | 7 | 7.691 | -0.691 | 13.73 | 1.49 | 0.00 |
| F14 | 1 | 0.516 0.940 0.272 | 7 | 7.701 | -0.701 | 13.20 | 1.47 | -0.03 |
| F15 | 1 | 0.015 0.202 0.054 | 7 | 7.678 | -0.678 | 12.46 | 1.44 | -0.04 |
| F16 | 1 | 0.222 0.001 0.776 | 7 | 7.638 | -0.638 | 12.54 | 1.44 | -0.03 |
| F17 | 1 | 0.008 0.846 0.223 | 7 | 7.693 | -0.693 | 13.05 | 1.46 | -0.04 |
| F18 | 1 | 0.914 0.983 0.748 | 7 | 7.684 | -0.684 | 12.67 | 1.45 | -0.04 |
| F19 | 1 | 0.747 0.344 0.557 | 7 | 7.720 | -0.720 | 13.94 | 1.49 | -0.02 |
| F20 | 1 | 0.104 0.687 0.897 | 7 | 7.684 | -0.684 | 12.79 | 1.45 | -0.04 |
| F21 | 1 | 0.732 0.991 0.481 | 7 | 7.667 | -0.667 | 13.13 | 1.46 | -0.01 |
| F22 | 1 | 0.053 0.149 0.418 | 7 | 7.686 | -0.686 | 14.67 | 1.52 | -0.01 |
| F23 | 1 | 0.927 0.681 0.558 | 7 | 7.685 | -0.685 | 13.53 | 1.48 | 0.00 |
| F24 | 1 | 0.223 0.417 0.055 | 7 | 7.687 | -0.687 | 13.48 | 1.48 | 0.00 |
| F25 | 1 | 0.431 0.459 0.748 | 7 | 7.697 | -0.697 | 13.88 | 1.49 | 0.00 |
| F26 | 1 | 0.559 0.331 0.249 | 7 | 7.694 | -0.694 | 14.32 | 1.51 | 0.00 |

For an error bar the charges were found again in r²SCAN+U with lighter settings: 500 eV, a 2×2×2 mesh, a grid of 108×108×108 points and no rVV10.

```
* Integrated atomic properties
# Integrable properties 1 to 4
# Id   cp   ncp   Name  Z   mult     Volume            Pop             Lap          electrons
  1    1    1      F    9   --   9.05069858E+01  9.63376718E+00  3.43574105E-01  7.68797161E+00
  2    2    2      F    9   --   7.79556718E+01  9.69820217E+00 -7.05732566E-01  7.66435374E+00
  3    3    3      F    9   --   8.80880747E+01  9.62535982E+00  6.22590637E-01  7.69180139E+00
  4    4    4      F    9   --   9.02961099E+01  9.63274900E+00 -3.15721082E-01  7.69127095E+00
  5    5    5      F    9   --   8.88841871E+01  9.64970058E+00  4.22404648E-02  7.69067932E+00
  6    6    6      F    9   --   9.17137796E+01  9.65225584E+00 -3.70121239E-01  7.71156085E+00
  7    7    7      F    9   --   9.32861665E+01  9.70549992E+00 -2.26319900E-01  7.71597503E+00
  8    8    8      F    9   --   9.47584618E+01  9.66836267E+00 -3.07712417E-02  7.71916432E+00
  9    9    9      F    9   --   9.21321826E+01  9.70471011E+00 -7.97335247E-01  7.71813689E+00
  10   10   10     F    9   --   7.97758585E+01  9.73665901E+00  3.79746055E-02  7.70572574E+00
  11   11   11     F    9   --   8.12872032E+01  9.61969723E+00 -6.06516580E-01  7.66865751E+00
  12   12   12     F    9   --   9.08171717E+01  9.65896042E+00 -1.36196500E-01  7.68702754E+00
  13   13   13     F    9   --   9.26813072E+01  9.68520805E+00 -2.38371651E-01  7.69200860E+00
  14   14   14     F    9   --   8.89855387E+01  9.61446096E+00 -1.56960018E-01  7.70104111E+00
  15   15   15     F    9   --   8.40455234E+01  9.67096887E+00 -4.04299952E-01  7.67915863E+00
  16   16   16     F    9   --   8.44794420E+01  9.84556463E+00  1.21734728E-01  7.63727143E+00
  17   17   17     F    9   --   8.79690227E+01  9.70473097E+00 -3.57794933E-01  7.69407184E+00
  18   18   18     F    9   --   8.55725752E+01  9.71590434E+00 -5.99677279E-02  7.68611323E+00
  19   19   19     F    9   --   9.40474210E+01  9.75475462E+00  2.97377689E-02  7.72035068E+00
  20   20   20     F    9   --   8.62785676E+01  9.74477848E+00 -1.07520320E-01  7.68535325E+00
  21   21   21     F    9   --   8.86483301E+01  1.00469257E+01  6.36109200E-01  7.66663947E+00
  22   22   22     F    9   --   9.89183760E+01  9.78817778E+00 -2.20958147E-01  7.68559208E+00
  23   23   23     F    9   --   9.14746937E+01  9.68000719E+00 -6.13788036E-01  7.68564672E+00
  24   24   24     F    9   --   9.09417254E+01  1.00082157E+01  7.52124965E-01  7.68758699E+00
  25   25   25     F    9   --   9.36006713E+01  9.62449588E+00 -3.12473083E-01  7.69711714E+00
  26   26   26     F    9   --   9.67953442E+01  9.70315670E+00 -7.64000316E-01  7.69480461E+00
  27   27   27     Co   27  --   6.09819769E+01  2.64882950E+01 -5.60877038E-01  1.53911872E+01
  28   28   28     Co   27  --   6.16001861E+01  2.46597462E+01  8.80925036E-01  1.53994432E+01
  29   29   29     Co   27  --   6.07400860E+01  2.43292142E+01  1.48994660E-02  1.53852568E+01
  30   30   30     Mo   42  --   6.72865785E+01  3.76736187E+01  7.17858822E-01  1.13760367E+01
  31   31   31     Mo   42  --   6.86434648E+01  3.79948750E+01  1.92535289E+00  1.13582080E+01
  32   32   32     Mo   42  --   7.16329535E+01  3.76637941E+01 -3.50635535E-01  1.13774328E+01
  33   33   33     Mo   42  --   7.10367322E+01  3.81684207E+01  3.31993776E-01  1.13830430E+01
  34   34   34     Mo   42  --   6.87823756E+01  3.77905793E+01  8.81793130E-01  1.13640725E+01
  35    --   --    ??   --  --   1.08494710E-01  2.31165123E-04 -2.54848400E-03  2.31204071E-04
------------------------------------------------------------------------------------------------
  Sum                            2.85475324E+03  5.17342048E+02 -1.82488438E-11  3.02999992E+02
```

critic2 took 2.9 s, reading the grids included, with 16 threads (Intel(R) Xeon(R) Processor).

Then they were found with those settings in the hybrid HSE06, with no U.

```
       N       E                     dE             d eps       ncg     rms          rms(c)
DAV:   1    -0.264933164577E+03   -0.26493E+03   -0.38834E+00  9810   0.165E+01    0.195E+00
DAV:   2    -0.264981015542E+03   -0.47851E-01   -0.30171E-01 11250   0.499E+00    0.108E+00
DAV:   3    -0.264977211549E+03    0.38040E-02   -0.16411E-02  9540   0.176E+00    0.819E-01
DAV:   4    -0.264975850346E+03    0.13612E-02   -0.64415E-03  7335   0.900E-01    0.624E-01
DAV:   5    -0.264975458049E+03    0.39230E-03   -0.36782E-03  5400   0.574E-01    0.474E-01
DAV:   6    -0.264975360745E+03    0.97304E-04   -0.20088E-03  4410   0.481E-01    0.374E-01
DAV:   7    -0.264975358748E+03    0.19963E-05   -0.13932E-03  3795   0.440E-01    0.300E-01
DAV:   8    -0.264975438878E+03   -0.80130E-04   -0.14140E-03  3735   0.440E-01    0.246E-01
DAV:   9    -0.264975542159E+03   -0.10328E-03   -0.10855E-03  3435   0.394E-01    0.207E-01
DAV:  10    -0.264975685907E+03   -0.14375E-03   -0.12274E-03  3945   0.392E-01    0.181E-01
DAV:  11    -0.264975834867E+03   -0.14896E-03   -0.10530E-03  3855   0.356E-01    0.159E-01
DAV:  12    -0.264975985845E+03   -0.15098E-03   -0.96407E-04  3585   0.332E-01    0.144E-01
DAV:  13    -0.264976129333E+03   -0.14349E-03   -0.83438E-04  3660   0.307E-01    0.132E-01
DAV:  14    -0.264976249235E+03   -0.11990E-03   -0.55356E-04  3555   0.295E-01
   1 F= -.26497625E+03 E0= -.26497625E+03  d E =-.161020E-49  mag=    -1.0000
```

```
* Integrated atomic properties
# Integrable properties 1 to 4
# Id   cp   ncp   Name  Z   mult     Volume            Pop             Lap          electrons
  1    1    1      F    9   --   9.06096181E+01  9.64061219E+00  3.09072137E-01  7.69467218E+00
  2    2    2      F    9   --   7.80101961E+01  9.70579035E+00 -6.91722325E-01  7.67189044E+00
  3    3    3      F    9   --   8.81433769E+01  9.63194324E+00  6.47135353E-01  7.69832270E+00
  4    4    4      F    9   --   9.04132846E+01  9.64008663E+00 -3.13290548E-01  7.69867785E+00
  5    5    5      F    9   --   8.89289528E+01  9.65789412E+00  3.46638243E-02  7.69855304E+00
  6    6    6      F    9   --   9.17488134E+01  9.65850112E+00 -3.76837409E-01  7.71783395E+00
  7    7    7      F    9   --   9.33300266E+01  9.71189846E+00 -2.28599073E-01  7.72240355E+00
  8    8    8      F    9   --   9.47872576E+01  9.67374927E+00 -3.62017799E-02  7.72505113E+00
  9    9    9      F    9   --   9.22174065E+01  9.71117513E+00 -7.94310861E-01  7.72454728E+00
  10   10   10     F    9   --   7.98041933E+01  9.74266400E+00  4.40373470E-02  7.71168442E+00
  11   11   11     F    9   --   8.13163751E+01  9.62590096E+00 -5.80548380E-01  7.67480094E+00
  12   12   12     F    9   --   9.09229777E+01  9.66729807E+00 -1.34428189E-01  7.69500801E+00
  13   13   13     F    9   --   9.27553390E+01  9.69235076E+00 -2.35473052E-01  7.69904499E+00
  14   14   14     F    9   --   8.89992636E+01  9.62086959E+00 -1.44540025E-01  7.70731590E+00
  15   15   15     F    9   --   8.40399564E+01  9.67635920E+00 -4.14222241E-01  7.68458989E+00
  16   16   16     F    9   --   8.45479642E+01  9.85239084E+00  1.18823741E-01  7.64415103E+00
  17   17   17     F    9   --   8.80584433E+01  9.71070315E+00 -3.47194069E-01  7.70016603E+00
  18   18   18     F    9   --   8.57037681E+01  9.72189228E+00 -5.41602800E-02  7.69223549E+00
  19   19   19     F    9   --   9.40910571E+01  9.76021698E+00  4.18389342E-02  7.72633941E+00
  20   20   20     F    9   --   8.64098941E+01  9.75114757E+00 -9.53095880E-02  7.69178427E+00
  21   21   21     F    9   --   8.87461028E+01  1.00537037E+01  6.45833229E-01  7.67362730E+00
  22   22   22     F    9   --   9.91535945E+01  9.79596048E+00 -2.36188460E-01  7.69361932E+00
  23   23   23     F    9   --   9.16005377E+01  9.68741437E+00 -6.27237397E-01  7.69320201E+00
  24   24   24     F    9   --   9.10175489E+01  1.00148065E+01  7.38294766E-01  7.69426937E+00
  25   25   25     F    9   --   9.37200850E+01  9.63293050E+00 -3.19560295E-01  7.70517022E+00
  26   26   26     F    9   --   9.69802340E+01  9.71178907E+00 -7.67916146E-01  7.70306884E+00
  27   27   27     Co   27  --   6.08607918E+01  2.64789175E+01 -5.37676924E-01  1.53817704E+01
  28   28   28     Co   27  --   6.15231695E+01  2.46507613E+01  8.67725721E-01  1.53907164E+01
  29   29   29     Co   27  --   6.06397136E+01  2.43198464E+01  1.47558124E-02  1.53759823E+01
  30   30   30     Mo   42  --   6.70140544E+01  3.76454101E+01  6.77539664E-01  1.13477095E+01
  31   31   31     Mo   42  --   6.82972461E+01  3.79669942E+01  1.92423557E+00  1.13302016E+01
  32   32   32     Mo   42  --   7.11986758E+01  3.76323983E+01 -3.45188912E-01  1.13459303E+01
  33   33   33     Mo   42  --   7.06260025E+01  3.81358705E+01  3.42111039E-01  1.13504542E+01
  34   34   34     Mo   42  --   6.84279928E+01  3.77615647E+01  8.77220259E-01  1.13349788E+01
  35    --   --    ??   --  --   1.09326237E-01  2.18201446E-04 -2.68144215E-03  2.18910583E-04
------------------------------------------------------------------------------------------------
  Sum                            2.85475324E+03  5.17342030E+02 -2.87454305E-11  3.02999992E+02
```

The error bar is the root of the sum of the squares of the two changes in each element's mean. It covers the settings and the choice between these two functionals, and not the choice of how to divide space.

| Element | First run (e) | Lighter settings (e) | HSE06 (e) | ± |
| --- | --- | --- | --- | --- |
| Co | +1.605 | +1.608 | +1.617 | 0.010 |
| Mo | +2.626 | +2.628 | +2.658 | 0.030 |
| F | -0.690 | -0.691 | -0.698 | 0.007 |

Hirshfeld's rule divides space otherwise. It shares the density at each point among the atoms in proportion to their free, neutral densities, and usually gives smaller charges. Here it was applied to the smooth valence density of the first run.

```
* Integrated atomic properties
# Integrable properties 1 to 4
# Id   cp   ncp   Name  Z   mult     Volume            Pop             Lap          electrons
  1    1    1      F    9   --   6.32959155E+01  9.16717041E+00 -2.03782426E+00  7.19960809E+00
  2    2    2      F    9   --   5.91449348E+01  9.19528447E+00 -1.99196143E+00  7.20360824E+00
  3    3    3      F    9   --   6.22767246E+01  9.24339835E+00 -2.03764633E+00  7.20422779E+00
  4    4    4      F    9   --   6.30456861E+01  9.18667152E+00 -2.07845414E+00  7.19384290E+00
  5    5    5      F    9   --   6.26916613E+01  9.18320479E+00 -2.06376086E+00  7.19514731E+00
  6    6    6      F    9   --   6.37149871E+01  9.18702013E+00 -2.03798747E+00  7.21949970E+00
  7    7    7      F    9   --   6.44445186E+01  9.20605974E+00 -2.03245771E+00  7.22387003E+00
  8    8    8      F    9   --   6.51188808E+01  9.18087257E+00 -2.03198261E+00  7.22586488E+00
  9    9    9      F    9   --   6.37826366E+01  9.17831267E+00 -2.04086925E+00  7.22142603E+00
  10   10   10     F    9   --   5.76433798E+01  9.18395415E+00 -2.11941745E+00  7.22097197E+00
  11   11   11     F    9   --   6.00739260E+01  9.20639741E+00 -2.03818409E+00  7.20013540E+00
  12   12   12     F    9   --   6.39183047E+01  9.20813454E+00 -2.05773132E+00  7.19542500E+00
  13   13   13     F    9   --   6.38646289E+01  9.31690924E+00 -2.03498285E+00  7.20554936E+00
  14   14   14     F    9   --   6.21818384E+01  9.23907754E+00 -2.01411617E+00  7.21918924E+00
  15   15   15     F    9   --   6.07274130E+01  9.33500257E+00 -2.08457547E+00  7.20022972E+00
  16   16   16     F    9   --   6.28506197E+01  9.18202500E+00 -1.84810051E+00  7.21107840E+00
  17   17   17     F    9   --   6.20263982E+01  9.18727464E+00 -2.07798911E+00  7.21017347E+00
  18   18   18     F    9   --   6.14905598E+01  9.23327473E+00 -2.07699472E+00  7.20203216E+00
  19   19   19     F    9   --   6.46025921E+01  9.21671705E+00 -2.04065388E+00  7.22558626E+00
  20   20   20     F    9   --   6.24805175E+01  9.23264840E+00 -2.04372250E+00  7.20718412E+00
  21   21   21     F    9   --   6.24516234E+01  9.16025337E+00 -2.04368222E+00  7.18486635E+00
  22   22   22     F    9   --   6.69304126E+01  9.18119188E+00 -2.07829479E+00  7.18777082E+00
  23   23   23     F    9   --   6.36421549E+01  9.15472399E+00 -2.08718694E+00  7.18645802E+00
  24   24   24     F    9   --   6.31659019E+01  9.17659326E+00 -2.03111871E+00  7.20269550E+00
  25   25   25     F    9   --   6.45894313E+01  9.21672436E+00 -2.08369695E+00  7.19788206E+00
  26   26   26     F    9   --   6.59426739E+01  9.15855808E+00 -2.08164601E+00  7.19445116E+00
  27   27   27     Co   27  --   1.38897748E+02  2.57851831E+01  5.07190322E+00  1.66121614E+01
  28   28   28     Co   27  --   1.38060940E+02  2.62609486E+01  5.03760125E+00  1.66246473E+01
  29   29   29     Co   27  --   1.32043241E+02  2.59569334E+01  5.15753526E+00  1.66156269E+01
  30   30   30     Mo   42  --   1.52195163E+02  3.97464195E+01  7.66087801E+00  1.31717669E+01
  31   31   31     Mo   42  --   1.58576436E+02  4.00122128E+01  7.68733669E+00  1.31610949E+01
  32   32   32     Mo   42  --   1.72498312E+02  3.96023973E+01  7.49009704E+00  1.31622525E+01
  33   33   33     Mo   42  --   1.67955777E+02  4.00700135E+01  7.44766138E+00  1.31508562E+01
  34   34   34     Mo   42  --   1.58427301E+02  4.00239581E+01  7.64202489E+00  1.31628213E+01
------------------------------------------------------------------------------------------------
  Sum                            2.85475324E+03  5.16775521E+02 -3.63522545E-11  3.03000001E+02
```

critic2 took 10.8 s, reading the grids included, with 16 threads (Intel(R) Xeon(R) Processor).

| Element | Valence | Mean N | Hirshfeld charge (e) | Bader charge (e) |
| --- | --- | --- | --- | --- |
| Co | 17 | 16.617 | +0.383 | +1.605 |
| Mo | 14 | 13.162 | +0.838 | +2.626 |
| F | 7 | 7.205 | -0.205 | -0.690 |

The nominal charges are oxidation states that were assumed with the composition, and not calculated, so they need not be this structure's. Against them the mean Bader charges are Co +1.60 for +2 (80%), Mo +2.63 for +4 (66%) and F -0.69 for -1 (69%).

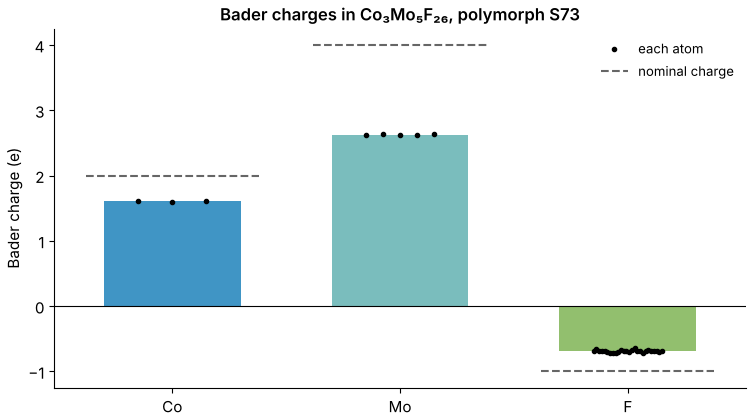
The Bader charge of each atom (dots) and each element's mean (bars), with the assumed nominal charges (dashed).

Neighbours are pairs with no third atom in the sphere that they span, and within 1.2 times either atom's nearest distance, with each distance scaled by the two covalent radii. A contact with under a fifth of the density of the densest one between the same elements is left out, as is one whose line dips twice. Along each pair's straight line the density of all electrons was interpolated, and its least value found. That lies close to the bond critical point of an unbent bond. It is low where closed shells touch, and higher where electrons are shared. Its place divides the distance into two radii.

| Pair | Distance (Å) | In the cell | Least density (e/Å³) | First radius (Å) | Second radius (Å) |
| --- | --- | --- | --- | --- | --- |
| Mo1–F16 | 1.893 | 1 | 0.977 | 0.98 | 0.91 |
| Mo4–F21 | 1.899 | 1 | 0.925 | 0.99 | 0.91 |
| Mo3–F12 | 1.931 | 1 | 0.842 | 1.00 | 0.93 |
| Mo4–F22 | 1.931 | 1 | 0.842 | 1.00 | 0.93 |
| Mo4–F23 | 1.931 | 1 | 0.843 | 1.00 | 0.93 |
| Mo4–F4 | 1.941 | 1 | 0.819 | 1.01 | 0.93 |
| Mo3–F5 | 1.943 | 1 | 0.808 | 1.01 | 0.93 |
| Mo3–F26 | 1.944 | 1 | 0.809 | 1.01 | 0.93 |
| Mo3–F25 | 1.948 | 1 | 0.800 | 1.01 | 0.94 |
| Mo2–F1 | 1.957 | 1 | 0.801 | 1.02 | 0.94 |
| Mo5–F24 | 1.970 | 1 | 0.769 | 1.02 | 0.95 |
| Mo2–F14 | 1.971 | 1 | 0.744 | 1.02 | 0.95 |
| Mo5–F3 | 1.975 | 1 | 0.759 | 1.03 | 0.95 |
| Mo2–F13 | 1.980 | 1 | 0.749 | 1.03 | 0.95 |
| Mo5–F6 | 1.992 | 1 | 0.712 | 1.04 | 0.96 |
| Mo5–F7 | 2.002 | 1 | 0.691 | 1.04 | 0.96 |
| Mo2–F9 | 2.005 | 1 | 0.678 | 1.04 | 0.96 |
| Mo3–F8 | 2.009 | 1 | 0.668 | 1.04 | 0.96 |
| Mo3–F19 | 2.010 | 1 | 0.670 | 1.05 | 0.96 |
| Mo1–F15 | 2.011 | 1 | 0.647 | 1.05 | 0.97 |
| Mo1–F11 | 2.011 | 1 | 0.675 | 1.05 | 0.97 |
| Mo5–F15 | 2.031 | 1 | 0.633 | 1.06 | 0.97 |
| Mo1–F20 | 2.034 | 1 | 0.620 | 1.06 | 0.98 |
| Mo1–F2 | 2.037 | 1 | 0.640 | 1.06 | 0.98 |
| Mo4–F18 | 2.043 | 1 | 0.597 | 1.06 | 0.98 |
| Mo1–F18 | 2.046 | 1 | 0.619 | 1.06 | 0.98 |
| Mo4–F17 | 2.047 | 1 | 0.581 | 1.06 | 0.98 |
| Mo2–F11 | 2.052 | 1 | 0.594 | 1.07 | 0.98 |
| Mo2–F2 | 2.060 | 1 | 0.593 | 1.07 | 0.99 |
| Mo1–F17 | 2.066 | 1 | 0.582 | 1.07 | 0.99 |
| Mo2–F10 | 2.073 | 1 | 0.551 | 1.08 | 1.00 |
| Mo5–F10 | 2.076 | 1 | 0.544 | 1.08 | 1.00 |
| Mo5–F20 | 2.081 | 1 | 0.558 | 1.08 | 1.00 |
| Co3–F14 | 1.978 | 1 | 0.486 | 0.97 | 1.01 |
| Co3–F9 | 1.982 | 1 | 0.473 | 0.97 | 1.01 |
| Co2–F8 | 1.993 | 1 | 0.467 | 0.98 | 1.02 |
| Co1–F24 | 1.996 | 1 | 0.450 | 0.98 | 1.02 |
| Co1–F3 | 1.998 | 1 | 0.452 | 0.98 | 1.02 |
| Co2–F19 | 2.002 | 1 | 0.461 | 0.98 | 1.02 |
| Co3–F5 | 2.003 | 1 | 0.441 | 0.98 | 1.02 |
| Co2–F6 | 2.017 | 1 | 0.439 | 0.99 | 1.03 |
| Co2–F7 | 2.017 | 1 | 0.438 | 0.99 | 1.03 |
| Co1–F13 | 2.023 | 1 | 0.422 | 0.99 | 1.03 |
| Co1–F1 | 2.030 | 1 | 0.413 | 0.99 | 1.04 |
| Co3–F4 | 2.038 | 1 | 0.400 | 1.00 | 1.04 |
| Co1–F25 | 2.042 | 1 | 0.413 | 1.00 | 1.04 |
| Co1–F26 | 2.045 | 1 | 0.410 | 1.00 | 1.04 |
| Co2–F23 | 2.047 | 1 | 0.395 | 1.00 | 1.04 |
| Co3–F12 | 2.082 | 1 | 0.363 | 1.02 | 1.06 |
| Co2–F22 | 2.089 | 1 | 0.353 | 1.02 | 1.07 |
| Co3–F21 | 2.123 | 1 | 0.320 | 1.04 | 1.08 |

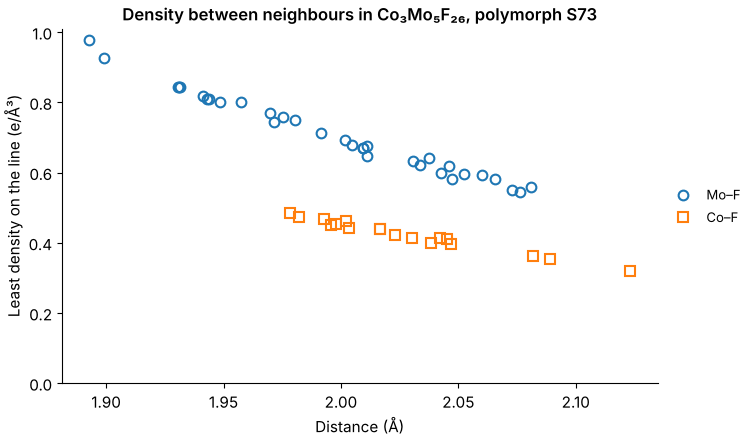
The least electron density on the straight line between each pair of neighbours, against their distance.

This is the density in e/Å³ along the densest contact of each pair of elements, against the share of the way from the first atom to the second.

| Share | Mo–F, 1.89 Å | Co–F, 1.98 Å |
| --- | --- | --- |
| 0.15 | 49.6 | 28.6 |
| 0.20 | 13.2 | 16.4 |
| 0.25 | 7.26 | 7.8 |
| 0.30 | 4.87 | 3.54 |
| 0.35 | 3.08 | 1.65 |
| 0.40 | 1.9 | 0.858 |
| 0.45 | 1.27 | 0.552 |
| 0.50 | 1.01 | 0.486 |
| 0.55 | 1.01 | 0.573 |
| 0.60 | 1.25 | 0.821 |
| 0.65 | 1.76 | 1.3 |
| 0.70 | 2.66 | 2.15 |
| 0.75 | 4.14 | 3.61 |
| 0.80 | 6.46 | 6 |
| 0.85 | 9.6 | 9.4 |

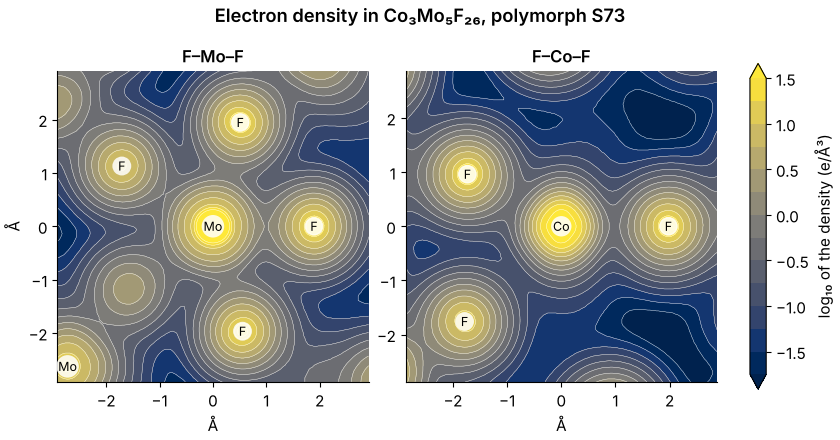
The density of all electrons in planes through F–Mo–F and F–Co–F, with contours a quarter of a decade apart. Atoms within 0.35 Å of a plane are labelled.

The electron localisation function, ELF, is near 1 where electrons pair, 0.5 in a uniform gas, and near 0 between closed shells. It was found from the smooth valence orbitals, as the mean of the two spins', on a grid of 48×48×48 points, so it is only qualitative near a nucleus, and means nothing inside the cores. These are its values along the same lines.

| Share | Mo–F | Co–F |
| --- | --- | --- |
| 0.25 | 0.77 | 0.53 |
| 0.30 | 0.76 | 0.39 |
| 0.35 | 0.66 | 0.23 |
| 0.40 | 0.48 | 0.12 |
| 0.45 | 0.29 | 0.07 |
| 0.50 | 0.22 | 0.10 |
| 0.55 | 0.31 | 0.28 |
| 0.60 | 0.53 | 0.56 |
| 0.65 | 0.73 | 0.74 |
| 0.70 | 0.79 | 0.82 |
| 0.75 | 0.78 | 0.82 |

| Pair | Mean ELF where the density is least |
| --- | --- |
| Mo–F | 0.16 |
| Co–F | 0.08 |

Its maxima above 0.6 that lie over 0.45 Å from every nucleus mark bonding pairs, lone pairs, or the closed outer shell of an anion or a cation. One this close to a heavy atom can lie inside its core. In a void with almost no density the function is unreliable. Those over 0.5 Å beyond the nearest atom's covalent radius aren't listed. This is the highest beside each site.

| Nearest site | ELF | Fractional position | Distance (Å) | Next nearest | Its distance (Å) |
| --- | --- | --- | --- | --- | --- |
| Mo2 | 0.87 | 0.604 0.896 0.958 | 0.57 | F9 | 1.71 |
| Mo5 | 0.87 | 0.000 0.521 0.021 | 0.55 | F20 | 1.76 |
| Mo1 | 0.87 | 0.000 0.000 0.938 | 0.56 | F18 | 1.66 |
| Mo3 | 0.87 | 0.521 0.396 0.562 | 0.57 | F25 | 1.54 |
| F11 | 0.86 | 0.271 0.917 0.146 | 0.55 | F17 | 2.13 |
| F20 | 0.86 | 0.167 0.667 0.854 | 0.54 | Mo5 | 2.33 |
| F2 | 0.86 | 0.771 0.042 0.104 | 0.53 | Mo1 | 2.25 |
| F26 | 0.86 | 0.625 0.292 0.229 | 0.55 | Co1 | 2.19 |
| F18 | 0.86 | 0.854 0.958 0.771 | 0.52 | F2 | 2.12 |
| F1 | 0.86 | 0.438 0.646 0.146 | 0.55 | Mo2 | 2.20 |
| F15 | 0.86 | 0.062 0.208 0.104 | 0.56 | F24 | 2.11 |
| F3 | 0.86 | 0.771 0.312 0.896 | 0.55 | Co1 | 2.16 |
| F24 | 0.86 | 0.208 0.396 0.125 | 0.55 | Mo5 | 2.14 |
| F17 | 0.86 | 0.062 0.792 0.229 | 0.55 | Mo4 | 2.16 |
| F9 | 0.86 | 0.604 0.750 0.750 | 0.56 | Mo2 | 2.23 |
| F8 | 0.86 | 0.250 0.521 0.375 | 0.56 | Mo3 | 2.23 |
| F16 | 0.86 | 0.250 0.062 0.792 | 0.56 | Mo1 | 2.14 |
| F23 | 0.86 | 0.896 0.688 0.625 | 0.53 | Mo4 | 2.14 |
| F19 | 0.86 | 0.750 0.292 0.604 | 0.53 | Co2 | 2.24 |
| F4 | 0.86 | 0.250 0.771 0.438 | 0.57 | Mo4 | 2.16 |
| Mo4 | 0.86 | 0.958 0.875 0.542 | 0.55 | F23 | 1.51 |
| F13 | 0.86 | 0.479 0.125 0.875 | 0.52 | Mo2 | 2.20 |
| F25 | 0.86 | 0.375 0.521 0.750 | 0.58 | Mo3 | 2.17 |
| F7 | 0.86 | 0.854 0.542 0.271 | 0.52 | Co2 | 2.16 |
| F22 | 0.86 | 0.104 0.146 0.354 | 0.58 | Mo4 | 2.22 |
| F12 | 0.86 | 0.625 0.646 0.417 | 0.54 | Mo3 | 2.23 |
| F5 | 0.86 | 0.354 0.188 0.583 | 0.50 | Mo3 | 2.11 |
| F6 | 0.86 | 0.125 0.354 0.729 | 0.52 | Co2 | 2.22 |
| F21 | 0.86 | 0.708 0.000 0.417 | 0.54 | F14 | 2.03 |
| F14 | 0.85 | 0.542 0.000 0.271 | 0.51 | Co3 | 2.12 |
| F10 | 0.85 | 0.833 0.729 0.938 | 0.55 | F20 | 2.01 |

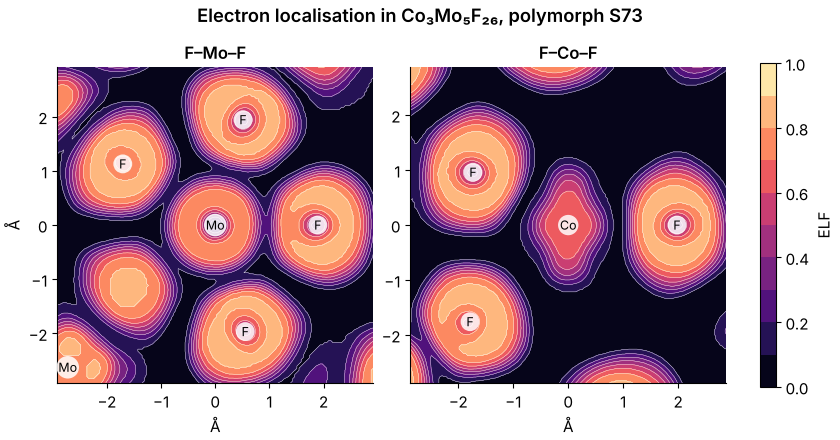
The electron localisation function of the valence electrons in planes through F–Mo–F and F–Co–F. Atoms within 0.35 Å of a plane are labelled, and values inside their cores mean nothing. Any specks or ragged edges where the density is low are numerical noise.

VASP averages an electron's electrostatic energy in the smooth density over a small sphere round each nucleus. Between atoms of one element, a lower energy tends to bind the core electrons more tightly. It isn't a core level, which also feels exchange and correlation, and the true shape of the atom's own shells inside its sphere. So calculated core levels can split by more or less. These are VASP's values in eV, with the atoms in order of atomic number.

```
 average (electrostatic) potential at core
       1-119.6994       2-120.3218       3-119.5958       4-119.9982       5-119.7603
       6-119.3304       7-119.3330       8-119.1539       9-119.4442      10-120.2060
      11-120.3732      12-119.7654      13-119.5627      14-119.3264      15-120.4385
      16-119.6236      17-120.4038      18-120.4846      19-119.2109      20-120.3563
      21-120.0540      22-120.1434      23-120.0770      24-119.5943      25-119.7425
      26-119.8423      27 -92.7893      28 -92.6809      29 -92.9170      30-112.5059
      31-112.2343      32-111.7798      33-112.2617      34-112.2273
```

| Site | Energy at the core (eV) | Below the element's mean (eV) | Madelung potential of the Bader charges (V) | Of the nominal charges (V) |
| --- | --- | --- | --- | --- |
| Co1 | -92.789 | -0.01 | -17.94 | -24.08 |
| Co2 | -92.681 | -0.11 | -17.65 | -23.37 |
| Co3 | -92.917 | +0.12 | -17.95 | -24.16 |
| Mo1 | -112.506 | +0.30 | -24.04 | -35.90 |
| Mo2 | -112.234 | +0.03 | -25.17 | -37.57 |
| Mo3 | -111.780 | -0.42 | -25.39 | -38.28 |
| Mo4 | -112.262 | +0.06 | -24.31 | -36.58 |
| Mo5 | -112.227 | +0.03 | -24.94 | -37.00 |
| F1 | -119.699 | -0.14 | +8.59 | +12.27 |
| F2 | -120.322 | +0.48 | +9.29 | +14.71 |
| F3 | -119.596 | -0.24 | +8.59 | +12.27 |
| F4 | -119.998 | +0.16 | +9.11 | +12.93 |
| F5 | -119.760 | -0.08 | +8.35 | +11.47 |
| F6 | -119.330 | -0.51 | +8.77 | +12.35 |
| F7 | -119.333 | -0.51 | +8.86 | +12.57 |
| F8 | -119.154 | -0.69 | +8.49 | +11.63 |
| F9 | -119.444 | -0.40 | +9.01 | +12.32 |
| F10 | -120.206 | +0.37 | +10.37 | +15.93 |
| F11 | -120.373 | +0.53 | +9.33 | +14.46 |
| F12 | -119.765 | -0.07 | +8.48 | +12.05 |
| F13 | -119.563 | -0.28 | +8.28 | +11.48 |
| F14 | -119.326 | -0.51 | +8.29 | +11.41 |
| F15 | -120.439 | +0.60 | +9.73 | +15.05 |
| F16 | -119.624 | -0.22 | +8.12 | +12.46 |
| F17 | -120.404 | +0.56 | +10.18 | +15.75 |
| F18 | -120.485 | +0.64 | +10.35 | +15.91 |
| F19 | -119.211 | -0.63 | +8.68 | +11.94 |
| F20 | -120.356 | +0.52 | +10.08 | +15.64 |
| F21 | -120.054 | +0.21 | +8.63 | +12.67 |
| F22 | -120.143 | +0.30 | +8.98 | +12.92 |
| F23 | -120.077 | +0.24 | +9.17 | +13.35 |
| F24 | -119.594 | -0.25 | +8.32 | +11.78 |
| F25 | -119.743 | -0.10 | +8.58 | +11.99 |
| F26 | -119.842 | 0.00 | +8.53 | +11.99 |

The Madelung potentials are Ewald sums over point charges at the other nuclei. A higher one binds electrons more tightly, but it leaves out the atom's own charge and the shapes of its neighbours, so it need not follow small shifts. Their energy, E = ½ Σ qV, is -8.41 eV per atom with the Bader charges and -18.00 with the nominal ones.

## Thermal expansion and heat capacity of polymorph S73

The phonons here are calculated in the learned interatomic potential that was used for the structure search.

A harmonic crystal doesn't expand. A real one does because its frequencies change with strain, so that straining it can lower the phonons' free energy at the cost of some elastic energy. Two routes are taken. The first expands to first order about the static structure, which gives every direction. The second finds the least of the free energy over several volumes, which also gives the bulk modulus against temperature, but it keeps the static shape of the cell at each volume. Neither includes the change of frequency that the phonons' own amplitudes bring.

### Polymorph S73

The structure (P1, 34 atoms) was taken from DFT and relaxed again in the learned potential, since phonons need a structure at rest in the forces that are used. Its volume went from 12.442 to 12.775 Å³ per atom, a change of 2.7%, and the furthest that an atom moved within the cell was 0.225 Å. The conventional cell is then a = 7.589, b = 7.580 and c = 7.646 Å, with α = 84.4°, β = 88.7° and γ = 82.9°.

The force constants come from moving each of the 34 atoms of the primitive cell by ±0.02 Å along three axes, in a supercell of 476 atoms whose shortest repeat is 18.3 Å. On a mesh of 8×8×8 wave vectors, which avoids Γ, the frequencies reach 21.21 THz and average 9.03 THz. The lowest is 0.38 THz, so none is imaginary.

The mesh's modes are spread as follows, per atom of the crystal. Each mode is divided among the elements by their shares of its kinetic energy.

| Frequency (THz) | All | F | Co | Mo |
| --- | --- | --- | --- | --- |
| 0.00 to 0.71 | 0.0038 | 0.0017 | 0.0006 | 0.0015 |
| 0.71 to 1.41 | 0.0403 | 0.0254 | 0.0038 | 0.0111 |
| 1.41 to 2.12 | 0.0830 | 0.0497 | 0.0098 | 0.0235 |
| 2.12 to 2.83 | 0.1476 | 0.0952 | 0.0165 | 0.0359 |
| 2.83 to 3.53 | 0.1703 | 0.1232 | 0.0155 | 0.0316 |
| 3.53 to 4.24 | 0.1687 | 0.1291 | 0.0133 | 0.0263 |
| 4.24 to 4.95 | 0.1696 | 0.1237 | 0.0210 | 0.0249 |
| 4.95 to 5.66 | 0.1696 | 0.1226 | 0.0263 | 0.0207 |
| 5.66 to 6.36 | 0.1891 | 0.1366 | 0.0307 | 0.0218 |
| 6.36 to 7.07 | 0.1719 | 0.1296 | 0.0235 | 0.0188 |
| 7.07 to 7.78 | 0.1558 | 0.1212 | 0.0184 | 0.0162 |
| 7.78 to 8.48 | 0.1530 | 0.1210 | 0.0147 | 0.0174 |
| 8.48 to 9.19 | 0.1741 | 0.1293 | 0.0237 | 0.0210 |
| 9.19 to 9.90 | 0.1341 | 0.0894 | 0.0200 | 0.0246 |
| 9.90 to 10.60 | 0.1248 | 0.0825 | 0.0163 | 0.0260 |
| 10.60 to 11.31 | 0.0612 | 0.0380 | 0.0057 | 0.0175 |
| 11.31 to 12.02 | 0.0597 | 0.0471 | 0.0020 | 0.0107 |
| 12.02 to 12.72 | 0.0254 | 0.0239 | 0.0001 | 0.0013 |
| 12.72 to 13.43 | 0.0334 | 0.0318 | 0.0001 | 0.0016 |
| 13.43 to 14.14 | 0.0576 | 0.0527 | 0.0002 | 0.0047 |
| 14.14 to 14.85 | 0.0910 | 0.0817 | 0.0003 | 0.0090 |
| 14.85 to 15.55 | 0.0825 | 0.0704 | 0.0002 | 0.0119 |
| 15.55 to 16.26 | 0.1458 | 0.1253 | 0.0005 | 0.0200 |
| 16.26 to 16.97 | 0.0889 | 0.0767 | 0.0004 | 0.0118 |
| 16.97 to 17.67 | 0.0856 | 0.0760 | 0.0004 | 0.0091 |
| 17.67 to 18.38 | 0.0501 | 0.0455 | 0.0003 | 0.0044 |
| 18.38 to 19.09 | 0.0577 | 0.0535 | 0.0005 | 0.0037 |
| 19.09 to 19.79 | 0.0462 | 0.0399 | 0.0000 | 0.0062 |
| 19.79 to 20.50 | 0.0337 | 0.0294 | 0.0000 | 0.0042 |
| 20.50 to 21.21 | 0.0257 | 0.0220 | 0.0001 | 0.0037 |

#### Heat capacity and entropy

With x = hν/kT, a mode adds k·x²eˣ/(eˣ − 1)² to the heat capacity, k[x/(eˣ − 1) − ln(1 − e⁻ˣ)] to the entropy, and hν/2 + kT ln(1 − e⁻ˣ) to the free energy. These are averaged over the mesh, and given per atom. The mean square frequency is 108.78 THz², which corresponds to a Debye temperature of (h/k)·√(5⟨ν²⟩/3) = 646 K.

| T (K) | Free energy (meV) | Energy (meV) | Entropy (k) | Cv (k) | Cv (J/(g K)) |
| --- | --- | --- | --- | --- | --- |
| 0 | 56.03 | 56.03 | 0.0000 | 0.0000 | 0.0000 |
| 30 | 55.98 | 56.16 | 0.0702 | 0.1751 | 0.0430 |
| 40 | 55.89 | 56.37 | 0.1385 | 0.3092 | 0.0760 |
| 50 | 55.74 | 56.70 | 0.2231 | 0.4558 | 0.1120 |
| 75 | 54.99 | 58.08 | 0.4786 | 0.8264 | 0.2030 |
| 100 | 53.66 | 60.23 | 0.7631 | 1.1594 | 0.2849 |
| 125 | 51.70 | 63.04 | 1.0531 | 1.4426 | 0.3545 |
| 150 | 49.12 | 66.41 | 1.3378 | 1.6799 | 0.4128 |
| 200 | 42.19 | 74.48 | 1.8737 | 2.0410 | 0.5015 |
| 250 | 33.05 | 83.84 | 2.3574 | 2.2880 | 0.5622 |
| 300 | 21.94 | 94.08 | 2.7905 | 2.4579 | 0.6039 |
| 350 | 9.07 | 104.95 | 3.1789 | 2.5770 | 0.6332 |
| 400 | −5.40 | 116.24 | 3.5289 | 2.6625 | 0.6542 |
| 450 | −21.29 | 127.86 | 3.8463 | 2.7254 | 0.6697 |
| 500 | −38.50 | 139.71 | 4.1360 | 2.7728 | 0.6813 |
| 600 | −76.41 | 163.90 | 4.6478 | 2.8376 | 0.6972 |
| 700 | −118.40 | 188.54 | 5.0885 | 2.8785 | 0.7073 |
| 800 | −163.95 | 213.48 | 5.4748 | 2.9059 | 0.7140 |
| 900 | −212.63 | 238.60 | 5.8182 | 2.9250 | 0.7187 |
| 1000 | −264.12 | 263.87 | 6.1271 | 2.9389 | 0.7221 |

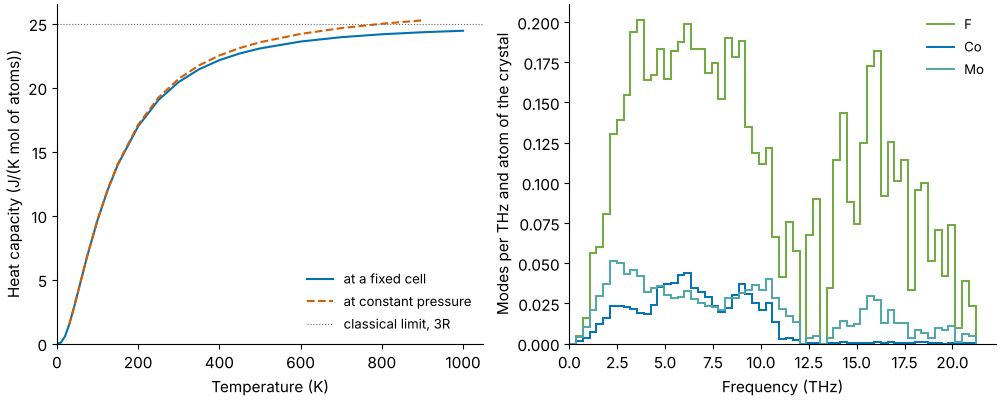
The lattice's heat capacity in S73 (left), and the density of the phonons from which it comes, divided among the elements by their shares of each mode's kinetic energy (right). The curve at constant pressure ends before the strain from warming passes 1.7% in the mean or 3% in one direction.

#### Stiffness

The cell was strained by ±0.6% in each of the six Voigt directions, with shears as engineering strains, and its atoms were relaxed each time. x, y and z are the Cartesian axes in which the conventional cell's unit vectors are a = (−0.123, −0.992, 0.000), b = (−1.000, 0.000, 0.000), c = (−0.098, −0.010, −0.995). Stresses are in GPa, and positive in tension.

| Strain | xx | yy | zz | yz | xz | xy | Energy (meV/atom) | Largest shift (Å) |
| --- | --- | --- | --- | --- | --- | --- | --- | --- |
| +xx | 0.852 | 0.058 | 0.010 | −0.014 | 0.038 | 0.019 | 0.206 | 0.053 |
| −xx | −0.886 | −0.072 | −0.014 | 0.016 | −0.036 | −0.023 | 0.211 | 0.054 |
| +yy | 0.069 | 0.752 | −0.190 | 0.026 | 0.012 | 0.044 | 0.182 | 0.044 |
| −yy | −0.060 | −0.796 | 0.177 | −0.022 | −0.012 | −0.052 | 0.191 | 0.037 |
| +zz | 0.006 | −0.186 | 0.719 | −0.011 | 0.099 | 0.023 | 0.175 | 0.042 |
| −zz | −0.018 | 0.180 | −0.721 | 0.009 | −0.102 | −0.023 | 0.175 | 0.044 |
| +yz | −0.015 | 0.024 | −0.008 | 0.078 | 0.017 | 0.003 | 0.021 | 0.024 |
| −yz | 0.015 | −0.024 | 0.012 | −0.077 | −0.017 | −0.003 | 0.021 | 0.024 |
| +xz | 0.037 | 0.012 | 0.101 | 0.017 | 0.122 | −0.007 | 0.032 | 0.013 |
| −xz | −0.036 | −0.012 | −0.101 | −0.017 | −0.121 | 0.006 | 0.032 | 0.013 |
| +xy | 0.019 | 0.049 | 0.024 | 0.002 | −0.006 | 0.152 | 0.039 | 0.016 |
| −xy | −0.022 | −0.048 | −0.023 | −0.003 | 0.007 | −0.151 | 0.039 | 0.017 |

Each column of the stiffness is the difference between two such stresses over 0.012. So C₁₁ = (0.852 − (−0.886))/0.012 = 144.9 GPa. Making the matrix symmetric and giving it the relaxed structure's symmetry changes no entry by more than 0.1 GPa.

| C (GPa) | xx | yy | zz | yz | xz | xy |
| --- | --- | --- | --- | --- | --- | --- |
| xx | 144.9 | 10.8 | 2.0 | −2.5 | 6.1 | 3.5 |
| yy | 10.8 | 129.0 | −30.6 | 4.0 | 2.0 | 8.0 |
| zz | 2.0 | −30.6 | 120.0 | −1.7 | 16.8 | 3.9 |
| yz | −2.5 | 4.0 | −1.7 | 13.0 | 2.8 | 0.5 |
| xz | 6.1 | 2.0 | 16.8 | 2.8 | 20.3 | −1.1 |
| xy | 3.5 | 8.0 | 3.9 | 0.5 | −1.1 | 25.3 |

Its least eigenvalue is 11.1 GPa, so it resists every strain. Its inverse is the compliance S, and one over the sum of S's upper left nine entries is the static bulk modulus under even pressure, 32.2 GPa.

#### Grüneisen parameters

The force constants were calculated again in each of the twelve strained cells. A mode with eigenvector e and angular frequency ω then has γᵢ = −⟨e|∂D/∂εᵢ|e⟩/(2ω²) = −∂ln ω/∂εᵢ, where D is the dynamical matrix, and its volume parameter is the mean of γ along x, y and z. The optical modes at Γ are these. Modes within 0.005 THz share their mean. No separate long-range electric term is added to the phonons, so the splitting of longitudinal from transverse optical modes is missing at Γ and rough near it.

| Mode | THz | Mostly | γ xx | γ yy | γ zz | γ volume |
| --- | --- | --- | --- | --- | --- | --- |
| 4 | 1.15 | F 73% | −7.66 | 5.48 | −0.99 | −1.05 |
| 5 | 1.66 | F 59% | 1.99 | 0.07 | −1.94 | 0.04 |
| 6 | 1.79 | F 66% | 2.25 | −1.37 | −0.64 | 0.08 |
| 7 | 1.95 | F 47% | 0.00 | 0.60 | 0.40 | 0.33 |
| 8 | 2.15 | F 44% | −0.37 | 1.10 | −0.14 | 0.20 |
| 9 | 2.32 | F 49% | −1.23 | 0.44 | 1.37 | 0.19 |
| 10 | 2.46 | F 48% | 1.33 | 0.46 | 0.37 | 0.72 |
| 11 | 2.72 | F 63% | −0.69 | 3.36 | 3.09 | 1.92 |
| 12 | 2.93 | F 75% | 0.61 | 4.49 | 3.17 | 2.76 |
| 13 | 3.05 | F 73% | −0.55 | 1.83 | 1.99 | 1.09 |
| 14 | 3.23 | F 92% | 0.72 | 3.16 | 4.93 | 2.94 |
| 15 | 3.36 | F 64% | −0.20 | −1.07 | 1.12 | −0.05 |
| 16 | 3.50 | F 67% | −0.85 | 1.18 | 1.41 | 0.58 |
| 17 | 3.66 | F 88% | 3.87 | 0.58 | 2.12 | 2.19 |
| 18 | 3.75 | F 88% | 0.19 | 0.80 | 0.44 | 0.47 |
| 19 | 3.83 | F 73% | 2.02 | 0.13 | 0.45 | 0.86 |
| 20 | 3.99 | F 62% | 0.23 | 0.84 | 0.50 | 0.52 |
| 21 | 4.23 | F 87% | 0.08 | 2.59 | 1.33 | 1.33 |
| 22 | 4.35 | F 79% | 0.11 | 0.33 | 0.81 | 0.42 |
| 23 | 4.42 | F 78% | −0.74 | 0.04 | −0.19 | −0.30 |
| 24 | 4.53 | F 80% | 0.20 | 0.85 | 1.30 | 0.78 |
| 25 | 4.78 | F 77% | 0.43 | 1.05 | 1.40 | 0.96 |
| 26 | 4.85 | F 73% | 1.06 | 0.90 | 0.50 | 0.82 |
| 27 | 4.93 | F 78% | 0.19 | 0.12 | 1.03 | 0.45 |
| 28 | 5.06 | F 81% | 1.25 | 1.26 | 0.48 | 1.00 |
| 29 | 5.28 | F 86% | 0.14 | 1.70 | 1.22 | 1.02 |
| 30 | 5.39 | F 79% | 1.26 | 0.73 | 1.01 | 1.00 |
| 31 | 5.52 | F 68% | 0.28 | 1.37 | 0.08 | 0.58 |
| 32 | 5.57 | F 86% | 0.04 | 1.85 | 1.42 | 1.10 |
| 33 | 5.68 | F 90% | 2.22 | 1.94 | 1.85 | 2.01 |
| 34 | 5.70 | F 74% | −0.32 | 1.69 | 0.74 | 0.70 |
| 35 | 5.82 | F 82% | 0.40 | 1.79 | 1.12 | 1.10 |
| 36 | 5.85 | F 78% | 0.94 | 1.23 | 0.94 | 1.04 |
| 37 | 5.98 | F 71% | 0.74 | 0.55 | 0.68 | 0.66 |
| 38 | 6.05 | F 69% | 0.61 | 0.52 | 0.14 | 0.42 |
| 39 | 6.29 | F 69% | 1.03 | 0.71 | 0.52 | 0.75 |
| 40 | 6.32 | F 75% | −0.24 | 0.90 | 0.13 | 0.26 |
| 41 | 6.44 | F 77% | 1.16 | 0.44 | 0.49 | 0.69 |
| 42 | 6.52 | F 80% | 0.78 | 0.56 | 0.82 | 0.72 |
| 43 | 6.60 | F 75% | 0.45 | 0.82 | 0.35 | 0.54 |
| 44 | 6.65 | F 78% | 0.97 | 1.21 | 0.83 | 1.00 |
| 45 | 6.75 | F 72% | 0.80 | 0.88 | 0.92 | 0.86 |
| 46 | 6.94 | F 83% | 2.18 | 0.03 | 0.54 | 0.92 |
| 47 | 7.20 | F 80% | 1.48 | 1.13 | 0.86 | 1.16 |
| 48 | 7.46 | F 78% | 1.47 | 0.56 | 0.44 | 0.82 |
| 49 | 7.63 | F 82% | 1.37 | 0.38 | 0.60 | 0.78 |
| 50 | 7.64 | F 91% | 1.66 | 0.38 | 1.11 | 1.05 |
| 51 | 7.76 | F 83% | 1.08 | 0.51 | 0.59 | 0.73 |
| 52 | 7.88 | F 82% | 1.04 | 0.73 | 0.63 | 0.80 |
| 53 | 8.08 | F 85% | 0.25 | 1.36 | 0.36 | 0.66 |
| 54 | 8.24 | F 91% | 1.62 | 1.05 | 0.33 | 1.00 |
| 55 | 8.28 | F 89% | 0.71 | 1.11 | 0.66 | 0.83 |
| 56 | 8.51 | F 85% | 0.88 | 1.55 | 0.93 | 1.12 |
| 57 | 8.64 | F 77% | 2.89 | 0.50 | 0.08 | 1.16 |
| 58 | 8.91 | F 85% | 1.94 | 0.87 | 0.81 | 1.21 |
| 59 | 8.92 | F 70% | 1.21 | 0.81 | 0.94 | 0.98 |
| 60 | 9.04 | F 82% | 0.55 | 2.32 | 0.25 | 1.04 |
| 61 | 9.06 | F 79% | 1.29 | 0.73 | 1.14 | 1.05 |
| 62 | 9.31 | F 54% | −0.09 | −0.56 | 3.07 | 0.80 |
| 63 | 9.52 | F 61% | 0.31 | 0.57 | 1.21 | 0.69 |
| 64 | 9.56 | F 54% | −0.55 | 3.15 | −0.38 | 0.74 |
| 65 | 9.86 | F 49% | 1.70 | 0.92 | 0.07 | 0.90 |
| 66 | 10.21 | F 67% | 0.53 | 1.38 | 0.01 | 0.64 |
| 67 | 10.28 | F 57% | −0.02 | 2.36 | −0.65 | 0.56 |
| 68 | 10.56 | F 64% | 0.38 | 0.12 | 1.05 | 0.52 |
| 69 | 10.61 | F 46% | 2.30 | 0.07 | 0.75 | 1.04 |
| 70 | 10.83 | F 65% | 1.42 | 0.82 | 0.76 | 1.00 |
| 71 | 10.87 | F 51% | 0.50 | 0.32 | 1.57 | 0.80 |
| 72 | 11.40 | F 80% | 1.13 | 0.48 | 0.47 | 0.69 |
| 73 | 11.62 | F 64% | 0.37 | 1.04 | 0.61 | 0.67 |
| 74 | 11.93 | F 70% | 1.16 | 0.91 | −0.19 | 0.63 |
| 75 | 12.52 | F 97% | 0.33 | 0.45 | 0.32 | 0.37 |
| 76 | 12.96 | F 95% | 0.50 | 0.19 | 0.48 | 0.39 |
| 77 | 13.78 | F 91% | 1.87 | 0.70 | −0.21 | 0.79 |
| 78 | 13.94 | F 97% | 2.24 | −0.57 | −0.30 | 0.46 |
| 79 | 14.15 | F 96% | 1.55 | 0.79 | −0.34 | 0.66 |
| 80 | 14.50 | F 88% | 1.78 | 0.81 | 0.19 | 0.93 |
| 81 | 14.80 | F 89% | 0.45 | −0.35 | 1.09 | 0.40 |
| 82 | 15.19 | F 88% | 1.69 | 0.76 | 0.05 | 0.83 |
| 83 | 15.27 | F 94% | 0.85 | 0.17 | 0.29 | 0.44 |
| 84 | 15.55 | F 83% | 1.14 | −0.06 | 0.12 | 0.40 |
| 85 | 15.67 | F 96% | 0.14 | −0.01 | 0.57 | 0.23 |
| 86 | 15.75 | F 90% | 0.73 | −0.20 | 0.75 | 0.43 |
| 87 | 15.87 | F 79% | 0.52 | −0.05 | 0.39 | 0.29 |
| 88 | 16.14 | F 79% | 0.27 | 0.54 | 0.02 | 0.28 |
| 89 | 16.44 | F 82% | 1.15 | 0.56 | −0.06 | 0.55 |
| 90 | 16.67 | F 83% | 0.22 | −0.46 | 0.98 | 0.25 |
| 91 | 16.76 | F 77% | 0.08 | −0.17 | 0.60 | 0.17 |
| 92 | 16.85 | F 88% | 0.63 | 0.49 | 0.10 | 0.41 |
| 93 | 17.02 | F 78% | 0.52 | −0.31 | 0.55 | 0.25 |
| 94 | 17.41 | F 77% | −0.10 | 0.82 | −0.21 | 0.17 |
| 95 | 17.57 | F 91% | 0.56 | −0.67 | 0.83 | 0.24 |
| 96 | 17.83 | F 94% | 0.44 | 0.04 | 0.30 | 0.26 |
| 97 | 17.97 | F 95% | 0.62 | 0.31 | −0.43 | 0.17 |
| 98 | 18.23 | F 86% | 0.87 | 0.03 | 0.08 | 0.33 |
| 99 | 18.74 | F 97% | 0.03 | 0.32 | 0.00 | 0.12 |
| 100 | 19.05 | F 97% | 0.58 | 0.05 | −0.02 | 0.20 |
| 101 | 19.93 | F 88% | 0.18 | 0.47 | 0.20 | 0.28 |
| 102 | 20.32 | F 97% | 0.55 | −0.17 | 0.46 | 0.28 |

Over the whole mesh, with the branches numbered by frequency at each wave vector:

| Branch | Range (THz) | Mean γ | Its standard deviation | Heat capacity at 300 K (k) | Mostly |
| --- | --- | --- | --- | --- | --- |
| 1 | 0.38 to 1.53 | −0.42 | 1.19 | 0.997 | F 67% |
| 2 | 0.48 to 2.17 | 0.19 | 0.69 | 0.995 | F 59% |
| 3 | 0.56 to 2.25 | 0.26 | 0.57 | 0.993 | F 60% |
| 4 | 1.19 to 2.51 | 0.29 | 0.60 | 0.992 | F 61% |
| 5 | 1.61 to 2.69 | 0.55 | 0.51 | 0.990 | F 62% |
| 6 | 1.84 to 2.75 | 0.42 | 0.48 | 0.989 | F 63% |
| 7 | 1.98 to 2.84 | 0.66 | 0.41 | 0.988 | F 64% |
| 8 | 2.15 to 2.90 | 0.72 | 0.46 | 0.986 | F 64% |
| 9 | 2.30 to 2.97 | 0.79 | 0.40 | 0.985 | F 64% |
| 10 | 2.46 to 3.06 | 0.93 | 0.43 | 0.983 | F 66% |
| 11 | 2.69 to 3.15 | 1.00 | 0.48 | 0.981 | F 68% |
| 12 | 2.90 to 3.27 | 1.12 | 0.52 | 0.980 | F 73% |
| 13 | 3.02 to 3.41 | 0.94 | 0.34 | 0.978 | F 73% |
| 14 | 3.18 to 3.53 | 0.91 | 0.37 | 0.976 | F 75% |
| 15 | 3.32 to 3.62 | 0.91 | 0.34 | 0.975 | F 74% |
| 16 | 3.43 to 3.74 | 0.92 | 0.32 | 0.973 | F 76% |
| 17 | 3.51 to 3.83 | 1.04 | 0.34 | 0.971 | F 77% |
| 18 | 3.65 to 3.95 | 0.97 | 0.27 | 0.970 | F 77% |
| 19 | 3.77 to 4.07 | 0.88 | 0.25 | 0.968 | F 78% |
| 20 | 3.93 to 4.22 | 0.82 | 0.27 | 0.966 | F 76% |
| 21 | 4.05 to 4.33 | 0.77 | 0.26 | 0.963 | F 76% |
| 22 | 4.19 to 4.46 | 0.68 | 0.21 | 0.961 | F 75% |
| 23 | 4.32 to 4.57 | 0.55 | 0.20 | 0.959 | F 73% |
| 24 | 4.48 to 4.70 | 0.65 | 0.20 | 0.956 | F 72% |
| 25 | 4.60 to 4.86 | 0.61 | 0.20 | 0.954 | F 72% |
| 26 | 4.73 to 4.96 | 0.69 | 0.16 | 0.952 | F 72% |
| 27 | 4.79 to 5.05 | 0.67 | 0.15 | 0.950 | F 71% |
| 28 | 4.88 to 5.16 | 0.68 | 0.18 | 0.947 | F 71% |
| 29 | 5.04 to 5.29 | 0.64 | 0.17 | 0.945 | F 72% |
| 30 | 5.15 to 5.44 | 0.66 | 0.16 | 0.942 | F 74% |
| 31 | 5.28 to 5.56 | 0.71 | 0.18 | 0.940 | F 73% |
| 32 | 5.46 to 5.67 | 0.69 | 0.19 | 0.937 | F 73% |
| 33 | 5.56 to 5.80 | 0.66 | 0.21 | 0.934 | F 73% |
| 34 | 5.68 to 5.95 | 0.74 | 0.16 | 0.932 | F 73% |
| 35 | 5.76 to 6.09 | 0.72 | 0.16 | 0.929 | F 72% |
| 36 | 5.86 to 6.17 | 0.65 | 0.14 | 0.926 | F 71% |
| 37 | 5.97 to 6.26 | 0.72 | 0.17 | 0.924 | F 71% |
| 38 | 6.06 to 6.36 | 0.69 | 0.14 | 0.921 | F 72% |
| 39 | 6.18 to 6.50 | 0.74 | 0.10 | 0.919 | F 74% |
| 40 | 6.27 to 6.66 | 0.78 | 0.12 | 0.916 | F 74% |
| 41 | 6.33 to 6.84 | 0.78 | 0.13 | 0.913 | F 75% |
| 42 | 6.42 to 6.90 | 0.79 | 0.12 | 0.910 | F 75% |
| 43 | 6.60 to 7.07 | 0.79 | 0.12 | 0.907 | F 76% |
| 44 | 6.67 to 7.13 | 0.87 | 0.11 | 0.904 | F 76% |
| 45 | 6.75 to 7.26 | 0.90 | 0.11 | 0.901 | F 76% |
| 46 | 6.94 to 7.37 | 0.89 | 0.10 | 0.897 | F 76% |
| 47 | 7.14 to 7.54 | 0.91 | 0.15 | 0.893 | F 77% |
| 48 | 7.24 to 7.66 | 0.90 | 0.12 | 0.890 | F 77% |
| 49 | 7.40 to 7.76 | 0.97 | 0.13 | 0.886 | F 80% |
| 50 | 7.51 to 7.85 | 1.00 | 0.14 | 0.883 | F 79% |
| 51 | 7.75 to 7.98 | 1.00 | 0.11 | 0.878 | F 80% |
| 52 | 7.86 to 8.16 | 1.03 | 0.12 | 0.874 | F 79% |
| 53 | 8.00 to 8.24 | 1.01 | 0.13 | 0.870 | F 79% |
| 54 | 8.21 to 8.38 | 1.00 | 0.10 | 0.866 | F 81% |
| 55 | 8.28 to 8.52 | 1.04 | 0.11 | 0.862 | F 79% |
| 56 | 8.40 to 8.77 | 1.08 | 0.08 | 0.858 | F 77% |
| 57 | 8.51 to 8.82 | 1.06 | 0.13 | 0.855 | F 76% |
| 58 | 8.62 to 8.94 | 1.04 | 0.14 | 0.851 | F 74% |
| 59 | 8.71 to 9.07 | 1.03 | 0.13 | 0.847 | F 74% |
| 60 | 8.89 to 9.18 | 1.04 | 0.10 | 0.843 | F 73% |
| 61 | 8.97 to 9.27 | 0.98 | 0.11 | 0.840 | F 72% |
| 62 | 9.08 to 9.39 | 0.91 | 0.11 | 0.836 | F 67% |
| 63 | 9.24 to 9.53 | 0.87 | 0.11 | 0.831 | F 68% |
| 64 | 9.40 to 9.70 | 0.82 | 0.09 | 0.826 | F 66% |
| 65 | 9.56 to 9.90 | 0.81 | 0.09 | 0.821 | F 65% |
| 66 | 9.64 to 10.22 | 0.74 | 0.10 | 0.815 | F 66% |
| 67 | 9.75 to 10.29 | 0.70 | 0.10 | 0.809 | F 67% |
| 68 | 9.99 to 10.53 | 0.71 | 0.09 | 0.804 | F 66% |
| 69 | 10.12 to 10.60 | 0.77 | 0.12 | 0.799 | F 66% |
| 70 | 10.18 to 10.80 | 0.75 | 0.16 | 0.793 | F 65% |
| 71 | 10.39 to 10.95 | 0.68 | 0.13 | 0.787 | F 62% |
| 72 | 10.76 to 11.41 | 0.75 | 0.10 | 0.774 | F 63% |
| 73 | 11.21 to 11.65 | 0.63 | 0.07 | 0.761 | F 79% |
| 74 | 11.55 to 11.93 | 0.58 | 0.04 | 0.750 | F 79% |
| 75 | 12.50 to 12.78 | 0.38 | 0.06 | 0.719 | F 95% |
| 76 | 12.89 to 13.05 | 0.49 | 0.07 | 0.707 | F 95% |
| 77 | 13.68 to 13.94 | 0.69 | 0.08 | 0.677 | F 90% |
| 78 | 13.89 to 14.24 | 0.56 | 0.19 | 0.668 | F 92% |
| 79 | 14.05 to 14.41 | 0.65 | 0.12 | 0.661 | F 92% |
| 80 | 14.30 to 14.55 | 0.75 | 0.11 | 0.653 | F 91% |
| 81 | 14.46 to 14.85 | 0.75 | 0.15 | 0.644 | F 89% |
| 82 | 14.79 to 15.28 | 0.48 | 0.14 | 0.630 | F 85% |
| 83 | 15.00 to 15.47 | 0.43 | 0.13 | 0.622 | F 85% |
| 84 | 15.21 to 15.67 | 0.43 | 0.09 | 0.614 | F 85% |
| 85 | 15.50 to 15.79 | 0.36 | 0.08 | 0.608 | F 86% |
| 86 | 15.56 to 15.98 | 0.38 | 0.07 | 0.603 | F 86% |
| 87 | 15.78 to 16.04 | 0.36 | 0.08 | 0.598 | F 86% |
| 88 | 15.95 to 16.19 | 0.29 | 0.08 | 0.592 | F 86% |
| 89 | 16.11 to 16.42 | 0.37 | 0.06 | 0.587 | F 86% |
| 90 | 16.20 to 16.68 | 0.32 | 0.06 | 0.579 | F 87% |
| 91 | 16.55 to 16.80 | 0.19 | 0.09 | 0.570 | F 86% |
| 92 | 16.69 to 17.15 | 0.29 | 0.05 | 0.563 | F 86% |
| 93 | 16.98 to 17.30 | 0.20 | 0.05 | 0.553 | F 89% |
| 94 | 17.23 to 17.55 | 0.20 | 0.04 | 0.545 | F 88% |
| 95 | 17.47 to 17.82 | 0.23 | 0.04 | 0.536 | F 90% |
| 96 | 17.85 to 18.49 | 0.38 | 0.06 | 0.517 | F 92% |
| 97 | 18.00 to 18.67 | 0.28 | 0.06 | 0.509 | F 92% |
| 98 | 18.24 to 18.90 | 0.37 | 0.03 | 0.501 | F 93% |
| 99 | 18.75 to 19.52 | 0.09 | 0.05 | 0.483 | F 88% |
| 100 | 19.07 to 19.83 | 0.12 | 0.05 | 0.472 | F 87% |
| 101 | 19.82 to 20.10 | 0.25 | 0.03 | 0.456 | F 87% |
| 102 | 20.34 to 21.21 | 0.30 | 0.02 | 0.429 | F 86% |

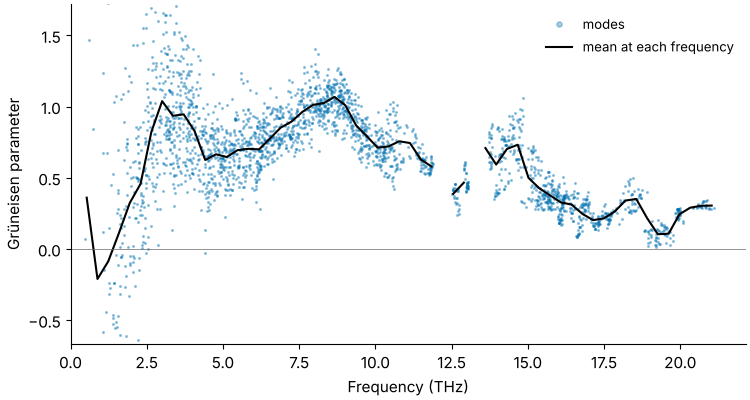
The volume Grüneisen parameters of 2,500 modes of S73 picked at random from the mesh, of which 25 lie outside the plot. A positive one softens as the crystal swells. Modes with a negative one hold 2.6% of the heat capacity at 300 K.

#### Expansion to first order

Warming at a fixed cell builds up a thermal pressure, positive in compression, whose slope with temperature is Σ c·γᵢ/V over the modes, where c is a mode's heat capacity. Letting the cell yield turns that into α = S·Σ c·γ/V. At 300 K, Cv = 2.4579 k per atom and V = 12.775 Å³ per atom, so Cv/V = 2.6564 MPa/K.

| Direction | γ, weighted by heat capacity | Thermal pressure's slope (MPa/K) | α (10⁻⁶/K) |
| --- | --- | --- | --- |
| xx | 0.653 | 1.735 | 11.25 |
| yy | 0.811 | 2.154 | 22.32 |
| zz | 0.628 | 1.668 | 23.34 |
| yz | −0.039 | −0.104 | −3.59 |
| xz | −0.013 | −0.034 | −26.58 |
| xy | 0.047 | 0.125 | −8.40 |

The first three add up to a volume coefficient of 56.9×10⁻⁶/K, and the shears are engineering strains. The tensor's principal values are 1.7, 23.2, 32.0×10⁻⁶/K. Zero-point motion alone swells the static cell by 1.16% in volume. The heat capacity at constant pressure adds T·V·α·C·α, which is 0.0296 k per atom at 300 K.

| T (K) | γ = αBV/Cv | α along a (10⁻⁶/K) | along b | along c | α volume | Volume over the static one (%) | Cp (J/(K mol of atoms)) |
| --- | --- | --- | --- | --- | --- | --- | --- |
| 30 | 0.491 | 2.67 | −0.89 | 1.22 | 2.89 | 1.157 | 1.456 |
| 40 | 0.618 | 4.17 | −0.58 | 2.63 | 6.42 | 1.162 | 2.572 |
| 50 | 0.681 | 5.71 | −0.02 | 4.18 | 10.44 | 1.170 | 3.792 |
| 75 | 0.744 | 9.38 | 1.77 | 8.01 | 20.67 | 1.209 | 6.881 |
| 100 | 0.760 | 12.45 | 3.63 | 11.25 | 29.61 | 1.272 | 9.664 |
| 125 | 0.757 | 14.82 | 5.31 | 13.75 | 36.69 | 1.356 | 12.039 |
| 150 | 0.747 | 16.59 | 6.73 | 15.63 | 42.14 | 1.454 | 14.037 |
| 200 | 0.722 | 18.91 | 8.87 | 18.14 | 49.55 | 1.685 | 17.096 |
| 250 | 0.703 | 20.27 | 10.30 | 19.64 | 54.05 | 1.945 | 19.209 |
| 300 | 0.689 | 21.12 | 11.25 | 20.59 | 56.91 | 2.223 | 20.683 |
| 350 | 0.679 | 21.68 | 11.91 | 21.21 | 58.82 | 2.513 | 21.733 |
| 400 | 0.672 | 22.06 | 12.38 | 21.65 | 60.14 | 2.810 | 22.503 |
| 450 | 0.667 | 22.33 | 12.72 | 21.96 | 61.09 | 3.113 | 23.085 |
| 500 | 0.663 | 22.53 | 12.98 | 22.19 | 61.80 | 3.421 | 23.536 |
| 600 | 0.658 | 22.79 | 13.32 | 22.50 | 62.74 | 4.044 | 24.189 |
| 700 | 0.655 | 22.96 | 13.54 | 22.69 | 63.33 | 4.674 | 24.642 |
| 800 | 0.652 | 23.07 | 13.69 | 22.81 | 63.72 | 5.310 | 24.981 |
| 900 | 0.651 | 23.14 | 13.79 | 22.90 | 63.99 | 5.948 | 25.250 |

Under 30 K the mesh is too coarse for the few modes that count. By 1000 K the strain from warming has passed 1.7% in the mean or 3% in one direction, and a theory of first order gives no value.

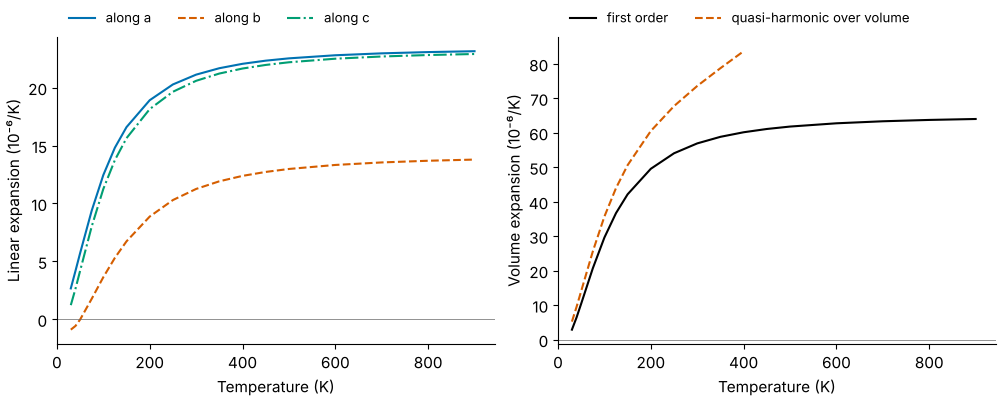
The coefficients of thermal expansion of S73, along the conventional cell's axes to first order (left) and of its volume (right). The first-order curves end before the strain from warming passes 1.7% in the mean or 3% in one direction. The quasi-harmonic curve ends where its least free energy leaves the volumes in the fit, or at 1,000 K.

#### The quasi-harmonic approximation over volume

At each of these volumes the cell's shape and the atoms were relaxed in the static potential, and the phonons were calculated again. Energies are in meV per atom, the static one being measured from the static minimum.

| Change (%) | Volume (Å³/atom) | Static energy | Static pressure (GPa) | Lowest mode (THz) | Mean (THz) | Phonons' free energy at 0 K | 300 K | 600 K | 900 K | In the fit |
| --- | --- | --- | --- | --- | --- | --- | --- | --- | --- | --- |
| −3.5 | 12.328 | 1.71 | 1.270 | 0.39 | 9.206 | 57.11 | 23.95 | −72.77 | −207.29 | yes |
| −2.0 | 12.520 | 0.54 | 0.692 | 0.38 | 9.129 | 56.63 | 23.06 | −74.38 | −209.66 | yes |
| −1.0 | 12.647 | 0.13 | 0.334 | 0.38 | 9.080 | 56.33 | 22.51 | −75.38 | −211.13 | yes |
| 0.0 | 12.775 | 0.00 | 0.000 | 0.37 | 9.032 | 56.03 | 21.94 | −76.41 | −212.63 | yes |
| 1.0 | 12.903 | 0.12 | −0.308 | 0.37 | 8.985 | 55.74 | 21.37 | −77.46 | −214.18 | yes |
| 2.0 | 13.031 | 0.48 | −0.587 | 0.36 | 8.939 | 55.46 | 20.80 | −78.50 | −215.72 | yes |
| 3.5 | 13.222 | 1.41 | −0.939 | 0.33 | 8.876 | 55.06 | 19.92 | −80.13 | −218.12 | yes |
| 5.0 | 13.414 | 0.84 | −1.592 | 0.39 | 8.805 | 54.62 | 19.53 | −80.71 | −218.93 | no |
| 7.0 | 13.669 | 3.74 | −2.032 | 0.39 | 8.708 | 54.02 | 18.29 | −82.98 | −222.27 | no |
| 9.5 | 13.989 | 8.27 | −2.509 | 0.38 | 8.591 | 53.29 | 16.76 | −85.79 | −226.42 | no |

Modes that are imaginary or under 0.1 THz are left out of the sums, and take their entropy with them. So the fit uses the longest run of volumes round the static one in which a real lowest mode keeps a third of its frequency, the share that is left out changes by under 0.05%, the cell relaxed, and the results lie on smooth curves.

The static energy is fitted by a third-order Birch–Murnaghan curve, which gives the calculated pressures within 0.03 GPa, and the phonons' free energy by a parabola, which misses it at 300 K by at most 0.021 meV per atom. Their sum F is least at the equilibrium volume. There B = V·∂²F/∂V², α = (∂s/∂V)/B with s the entropy, and Cp = Cv + T·V·B·α².

| T (K) | Volume (Å³/atom) | B (GPa) | α volume (10⁻⁶/K) | The same to first order | Cp (J/(K mol of atoms)) |
| --- | --- | --- | --- | --- | --- |
| 0 | 12.9250 | 30.2 | 0.0 | 0.0 | 0.000 |
| 50 | 12.9282 | 30.0 | 14.1 | 10.4 | 3.855 |
| 75 | 12.9344 | 29.8 | 25.6 | 20.7 | 6.974 |
| 100 | 12.9445 | 29.5 | 35.7 | 29.6 | 9.774 |
| 125 | 12.9575 | 29.2 | 44.0 | 36.7 | 12.157 |
| 150 | 12.9727 | 28.8 | 50.6 | 42.1 | 14.160 |
| 200 | 13.0091 | 28.0 | 60.5 | 49.5 | 17.229 |
| 250 | 13.0509 | 27.1 | 67.7 | 54.0 | 19.357 |
| 300 | 13.0972 | 26.2 | 73.6 | 56.9 | 20.852 |
| 350 | 13.1470 | 25.3 | 78.7 | 58.8 | 21.934 |
| 400 | 13.2007 | 24.4 | 83.7 | 60.1 | 22.746 |

By 450 K the least free energy has left the volumes in the fit, and no value is given.

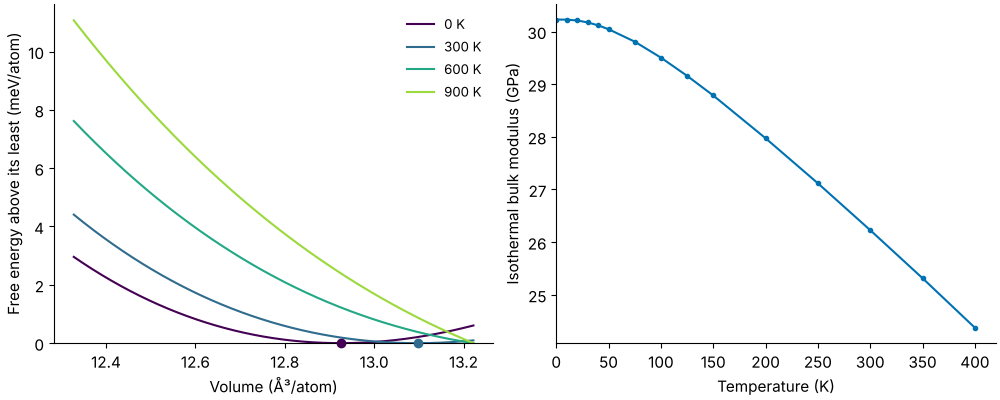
The fitted quasi-harmonic free energy of S73 against volume, each curve measured from its own lowest value, with a dot on each minimum that lies inside the range (left). The bulk modulus is the curvature at the minimum (right).

#### Error bars

The first-order calculation was repeated with a supercell of 238 atoms, a mesh of 6×6×6 and strains of ±1.0%. Its lowest mode is 0.46 THz. At 300 K the two runs give the following.

| Run | α along a (10⁻⁶/K) | along b | along c | α volume | γ = αBV/Cv | Static B (GPa) | Cp (J/(K mol of atoms)) | Entropy (J/(K mol of atoms)) |
| --- | --- | --- | --- | --- | --- | --- | --- | --- |
| Main | 21.12 | 11.25 | 20.59 | 56.91 | 0.69 | 32.16 | 20.68 | 23.20 |
| Repeated | 20.78 | 11.36 | 20.53 | 56.61 | 0.69 | 32.15 | 20.68 | 23.22 |

The fit over volume was repeated without an outer volume.

| Fit | B (GPa) | α volume (10⁻⁶/K) |
| --- | --- | --- |
| All volumes | 26.23 | 73.56 |
| Without the smallest | 24.91 | 79.05 |

The potential was tested against r²SCAN+rVV10 (with 3 of the cell's spins up and 5 down, and U = 2.50 eV on Co and 1.30 eV on Mo, from the calculation of U) in a cell of 34 atoms of S73, at rest and with every atom moved at random by about 0.06 Å along each axis, one way and then the opposite way. The part of the forces that changes sign is harmonic, and the part that keeps its sign is anharmonic.

| Part | DFT's rms force (eV/Å) | The potential's over DFT's, by least squares | Rms miss |
| --- | --- | --- | --- |
| Harmonic | 1.2027 | 0.97 | 7% |
| Anharmonic | 0.2176 | 0.91 | 21% |

DFT's energies can be held against its forces F, which give the energy's slope −Σ F·u along the displacements u.

| Point | Free energy (eV) | Slope (eV) |
| --- | --- | --- |
| At rest | −328.5833 | −0.0701 |
| Moved one way | −326.1817 | 5.0262 |
| Moved the opposite way | −326.4298 | −4.5326 |

The two moved cells' energies differ by 0.248 eV. By Simpson's rule, which weighs the slopes by 4/3, 1/3 and 1/3, they should differ by 0.071 eV. So a run probably ended in another electronic state, or hadn't settled.

Scaling each set of constants to match DFT gives a further row. The expansion goes as the cubic constants over the square of the harmonic ones, γ as their plain ratio, B as the harmonic ones, and the entropy as −1.5R times their logarithm.

| Value | Source | Arithmetic | Change |
| --- | --- | --- | --- |
| Volume expansion, first order (10⁻⁶/K) | supercell, mesh and strain | 56.61 − 56.91 | −0.30 |
| Volume expansion, first order (10⁻⁶/K) | the two theories | 73.56 − 56.91 | 16.65 |
| Volume expansion, first order (10⁻⁶/K) | the potential against DFT | 56.91 × (0.97²/0.91 − 1) | 1.93 |
| Volume expansion, quasi-harmonic over volume (10⁻⁶/K) | the two theories | 56.91 − 73.56 | −16.65 |
| Volume expansion, quasi-harmonic over volume (10⁻⁶/K) | the fit's range | 79.05 − 73.56 | 5.49 |
| Volume expansion, quasi-harmonic over volume (10⁻⁶/K) | the potential against DFT | 73.56 × (0.97²/0.91 − 1) | 2.50 |
| Grüneisen parameter, αBV/Cv | supercell, mesh and strain | 0.69 − 0.69 | 0.00 |
| Grüneisen parameter, αBV/Cv | the two theories | 16.65 × 0.0121, which is BV/Cv in 10⁶ K | 0.20 |
| Grüneisen parameter, αBV/Cv | the potential against DFT | 0.69 × (0.97/0.91 − 1) | 0.05 |
| Cp (J/(K mol of atoms)) | supercell, mesh and strain | 20.68 − 20.68 | 0.00 |
| Cp (J/(K mol of atoms)) | the expansion's bar | 2 × 16.76/56.91 × 0.25, which is Cp − Cv | 0.15 |
| Vibrational entropy (J/(K mol of atoms)) | supercell, mesh and strain | 23.22 − 23.20 | 0.02 |
| Vibrational entropy (J/(K mol of atoms)) | the potential against DFT | 1.5R × ln 0.97 | −0.38 |
| Static bulk modulus (GPa) | supercell, mesh and strain | 32.15 − 32.16 | −0.01 |
| Static bulk modulus (GPa) | the potential against DFT | 32.16 × (1/0.97 − 1) | 0.99 |
| Bulk modulus, quasi-harmonic over volume (GPa) | the fit's range | 24.91 − 26.23 | −1.32 |
| Bulk modulus, quasi-harmonic over volume (GPa) | the potential against DFT | 26.23 × (1/0.97 − 1) | 0.81 |

A value's bar is the root of the sum of the squares of its changes, and at least one in the last place that is printed.

### The polymorph's values

| At 300 K | Value | Error bar | The bar covers |
| --- | --- | --- | --- |
| Volume expansion, first order (10⁻⁶/K) | 56.9 | ±16.8 | supercell, mesh and strain; the two theories; the potential against DFT |
| Volume expansion, quasi-harmonic over volume (10⁻⁶/K) | 73.6 | ±17.7 | the two theories; the fit's range; the potential against DFT |
| Grüneisen parameter, αBV/Cv | 0.69 | ±0.21 | supercell, mesh and strain; the two theories; the potential against DFT |
| Cp (J/(K mol of atoms)) | 20.68 | ±0.15 | supercell, mesh and strain; the expansion's bar |
| Vibrational entropy (J/(K mol of atoms)) | 23.20 | ±0.38 | supercell, mesh and strain; the potential against DFT |
| Static bulk modulus (GPa) | 32.2 | ±1.0 | supercell, mesh and strain; the potential against DFT |
| Bulk modulus, quasi-harmonic over volume (GPa) | 26.2 | ±1.5 | the fit's range; the potential against DFT |
| Cp (J/(g K)) | 0.611 | ±0.004 | supercell, mesh and strain; the expansion's bar |
| Debye temperature of the hot limit, from the mean square frequency (K) | 646 | not calculated | nothing |

The linear expansion of S73 at 300 K, to first order and in 10⁻⁶/K, is:

| Run | Along a | Along b | Along c | Least principal value | Middle | Greatest |
| --- | --- | --- | --- | --- | --- | --- |
| Main | 21.1 | 11.3 | 20.6 | 1.7 | 23.2 | 32.0 |
| Repeated with other settings | 20.8 | 11.4 | 20.5 | 1.8 | 22.7 | 32.1 |

As a test, six supercells were drawn from the harmonic phonons' own distribution of displacements, with zero-point motion. This is the rms force that the harmonic constants miss in them, as a share of the whole, at the first of 100, 300 and 600 K where it passes 40%. A large share need not shift an element's mean frequency much.

| T (K) | All atoms of S73 | F | Co | Mo |
| --- | --- | --- | --- | --- |
| 600 | 39% | 41% | 46% | 35% |

No bar covers anharmonicity beyond the quasi-harmonic level or the functional's error. The test against DFT enters only as overall ratios of the forces in a fixed cell, and strains nothing, so the potential's error can be far over these bars, most of all in the bulk modulus. The potential has no spins, so magnetic order, its heat capacity and its coupling to the lattice are left out. For Co in S73 46% of the rms force isn't harmonic at 600 K, so that element's motion is rough from there. No separate long-range electric term is added to the phonons, so the splitting of longitudinal from transverse optical modes is missing at Γ and rough near it. In the test of the potential in S73, DFT's energies don't match its forces, so a run probably ended in another electronic state, or hadn't settled. The force ratios there, and the bars that use them, are rough. Values above room temperature assume that the phase survives.

## Inelastic neutron scattering of polymorph S73

The phonons here are calculated in the learned interatomic potential that was used for the structure search.

A neutron that creates a phonon loses that phonon's energy, so the scattering at each momentum transfer Q maps the spectrum. For one mode of angular frequency ω and eigenvector e, the strength is |Σ b·exp(−Q·U·Q/2)·(Q·e)/√m|²·(n + 1)·ħ/(2ω). Σ runs over the primitive cell's N atoms, b is the natural element's coherent scattering length in pymatgen's table, U the atom's mean square displacement, m its mass and n the mode's occupation. The dynamical matrix is taken at Q with the atoms' positions in its phases, so e already holds the phase factor through which the atoms interfere. S(Q, E) is the sum of the strengths in an energy bin, averaged over the directions of Q, and divided by N and by the bin's width. Modes under 0.1 THz are left out.

### Polymorph S73

The phonons are the learned potential's, from a supercell of 476 atoms. In each of 40 shells of Q, 0.25 1/Å thick, 100 vectors were drawn at random. The table gives S(Q, E) in thousandths of fm² per meV and atom, averaged over ranges of Q in 1/Å. Empty rows are skipped. Below the optical modes the scattering comes from few of the vectors, and is the least sure. Warming fills the low modes, but its thermal factor also weakens every one-phonon line, so the warm spectrum can lie under the cold one at high energies.

| Energy (meV) | 20 K, Q 0 to 2 | 20 K, Q 2 to 4 | 20 K, Q 4 to 6 | 20 K, Q 6 to 8 | 20 K, Q 8 to 10 | 300 K, Q 2 to 10 |
| --- | --- | --- | --- | --- | --- | --- |
| 0.0 to 2.3 | 0.2 | 4.1 | 20.6 | 9.2 | 36.9 | 122.9 |
| 2.3 to 4.6 | 0.9 | 16.8 | 29.0 | 67.0 | 98.5 | 201.6 |
| 4.6 to 6.8 | 1.8 | 34.8 | 72.7 | 139.0 | 184.0 | 269.6 |
| 6.8 to 9.1 | 2.0 | 32.9 | 79.0 | 142.4 | 196.0 | 224.7 |
| 9.1 to 11.4 | 2.4 | 38.5 | 93.5 | 173.2 | 234.1 | 224.3 |
| 11.4 to 13.7 | 2.1 | 38.8 | 89.6 | 157.2 | 217.4 | 179.4 |
| 13.7 to 16.0 | 2.5 | 40.3 | 93.1 | 159.0 | 220.2 | 160.7 |
| 16.0 to 18.2 | 2.0 | 27.0 | 63.7 | 120.8 | 170.0 | 106.6 |
| 18.2 to 20.5 | 2.4 | 25.0 | 61.6 | 109.1 | 147.4 | 89.8 |
| 20.5 to 22.8 | 2.3 | 21.7 | 52.4 | 95.3 | 130.8 | 72.5 |
| 22.8 to 25.1 | 2.6 | 20.9 | 49.5 | 92.5 | 129.6 | 66.2 |
| 25.1 to 27.4 | 2.7 | 19.9 | 49.5 | 85.6 | 126.6 | 60.6 |
| 27.4 to 29.6 | 2.5 | 16.7 | 40.7 | 74.0 | 105.1 | 49.1 |
| 29.6 to 31.9 | 2.5 | 16.0 | 36.8 | 66.5 | 97.6 | 43.5 |
| 31.9 to 34.2 | 2.2 | 12.7 | 32.1 | 57.3 | 81.4 | 35.6 |
| 34.2 to 36.5 | 2.2 | 13.5 | 35.0 | 62.1 | 86.1 | 37.8 |
| 36.5 to 38.8 | 2.3 | 12.4 | 31.3 | 55.0 | 80.7 | 34.0 |
| 38.8 to 41.0 | 1.4 | 8.2 | 20.1 | 35.9 | 55.7 | 22.3 |
| 41.0 to 43.3 | 1.4 | 7.8 | 19.3 | 34.1 | 48.6 | 20.2 |
| 43.3 to 45.6 | 0.8 | 4.7 | 11.9 | 22.3 | 32.0 | 12.7 |
| 45.6 to 47.9 | 0.6 | 3.6 | 8.8 | 16.3 | 23.4 | 9.1 |
| 47.9 to 50.2 | 0.5 | 2.6 | 6.3 | 12.0 | 17.2 | 6.4 |
| 50.2 to 52.4 | 0.4 | 1.5 | 4.8 | 8.1 | 9.1 | 3.9 |
| 52.4 to 54.7 | 0.8 | 2.8 | 8.4 | 15.6 | 21.1 | 7.5 |
| 54.7 to 57.0 | 0.1 | 1.1 | 2.5 | 4.0 | 5.8 | 2.4 |
| 57.0 to 59.3 | 0.7 | 5.1 | 14.4 | 23.4 | 36.8 | 14.1 |
| 59.3 to 61.6 | 0.8 | 4.5 | 12.0 | 20.5 | 30.8 | 12.0 |
| 61.6 to 63.8 | 0.7 | 4.0 | 10.4 | 17.8 | 26.6 | 10.6 |
| 63.8 to 66.1 | 1.0 | 6.4 | 18.9 | 30.9 | 47.4 | 18.3 |
| 66.1 to 68.4 | 0.8 | 5.3 | 14.4 | 24.5 | 37.0 | 14.2 |
| 68.4 to 70.7 | 0.7 | 4.3 | 11.5 | 18.6 | 29.3 | 10.9 |
| 70.7 to 73.0 | 0.9 | 4.0 | 10.9 | 18.6 | 28.8 | 10.7 |
| 73.0 to 75.2 | 0.5 | 1.7 | 4.8 | 8.7 | 13.8 | 4.9 |
| 75.2 to 77.5 | 0.9 | 3.0 | 9.5 | 16.7 | 23.9 | 9.0 |
| 77.5 to 79.8 | 0.5 | 1.7 | 4.8 | 7.5 | 12.9 | 4.5 |
| 79.8 to 82.1 | 0.5 | 1.5 | 4.7 | 7.3 | 11.4 | 4.2 |
| 82.1 to 84.4 | 0.4 | 1.2 | 3.7 | 6.7 | 9.8 | 3.2 |
| 84.4 to 86.6 | 0.3 | 1.0 | 2.9 | 4.8 | 7.4 | 2.6 |
| 86.6 to 88.9 | 0.1 | 0.2 | 0.6 | 1.1 | 1.9 | 0.6 |

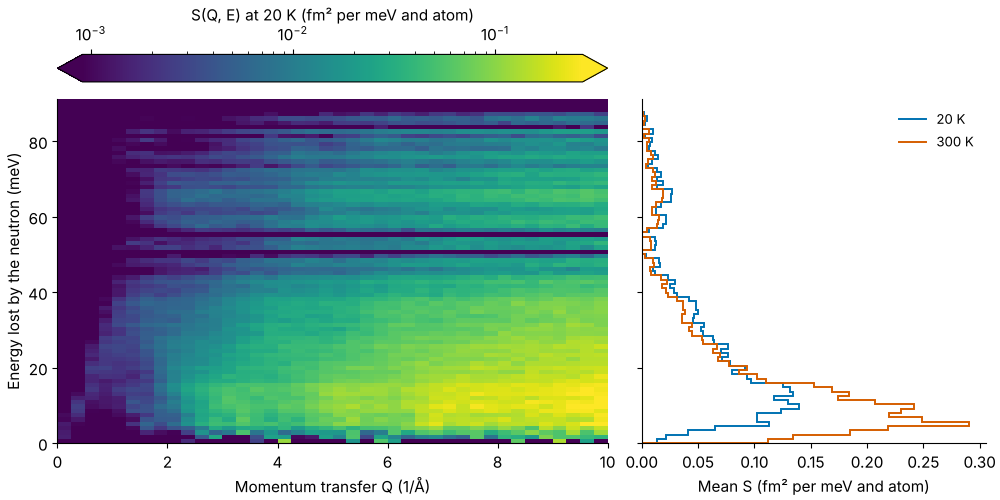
The coherent one-phonon scattering by a powder of S73 at 20 K (left, on a logarithmic scale), and its mean over Q from 2 to 10 1/Å at two temperatures (right). The speckle comes from sampling 100 vectors in each shell of Q.

These are the peaks of the mean spectrum at 20 K. A peak is a bin, 1.14 meV wide, that stands over three combined standard errors above the dip between it and any higher one. The search starts after the first bin that lies wholly above 0.1 THz, and at most the ten highest are listed.

| Energy (meV) | THz | S (fm² per meV and atom) | Standard error of S over ten batches of directions |
| --- | --- | --- | --- |
| 9.7 | 2.34 | 0.1395 | ±0.0032 |
| 13.1 | 3.17 | 0.1345 | ±0.0034 |
| 20.0 | 4.82 | 0.0915 | ±0.0009 |
| 25.7 | 6.20 | 0.0768 | ±0.0011 |
| 34.8 | 8.41 | 0.0500 | ±0.0005 |
| 42.8 | 10.34 | 0.0298 | ±0.0004 |
| 59.9 | 14.47 | 0.0212 | ±0.0004 |
| 66.7 | 16.13 | 0.0269 | ±0.0004 |
| 69.0 | 16.68 | 0.0184 | ±0.0003 |
| 71.3 | 17.23 | 0.0172 | ±0.0003 |

### Limits

As a test, six supercells were drawn from the harmonic phonons' own distribution of displacements, with zero-point motion. This is the rms force that the harmonic constants miss in them, as a share of the whole, at the first of 100, 300 and 600 K where it passes 40%. A large share need not shift an element's mean frequency much.

| T (K) | All atoms of S73 | F | Co | Mo |
| --- | --- | --- | --- | --- |
| 600 | 39% | 41% | 46% | 35% |

The bars cover the sampling alone. Incoherent scattering, absorption, scattering by several phonons and the modes' widths are left out, as is which Q and E an instrument can reach. For Co in S73 46% of the rms force isn't harmonic at 600 K, so that element's motion is rough from there. No separate long-range electric term is added to the phonons, so the splitting of longitudinal from transverse optical modes is missing at Γ and rough near it. The potential has no spins, and magnetic scattering is left out.

## Powder patterns and thermal motion of polymorph S73

DFT here is VASP in r²SCAN+rVV10.

The phonons here are calculated in the learned interatomic potential that was used for the structure search.

A powder pattern is how a laboratory would recognise the phase. The lines' places follow from the cell by Bragg's law, λ = 2d sin θ, and their strengths from the structure factor F = Σ f·exp(−2π² g·U·g)·exp(2πi g·r), summed over the atoms. Here g is the reciprocal vector of length 1/d, r an atom's place, U its tensor of mean square displacements, and f its scattering strength. For X-rays f starts at the atomic number and falls with sin θ/λ, and for neutrons it's a fixed length, which doesn't grow with the atomic number. Both come from standard tables for neutral, natural atoms. The wavelength is set to λ = 1.5406 Å (copper Kα₁) throughout.

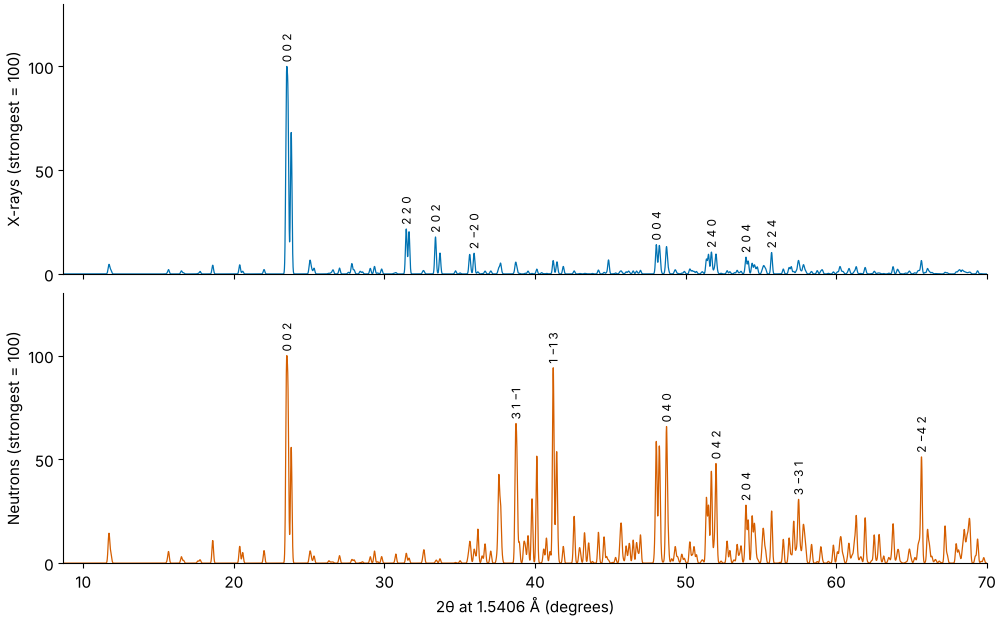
The calculated powder pattern of S73, for X-rays (top) and neutrons (bottom). Lines are given a full width of 0.12°, and some strong peaks are labelled, in the conventional cell of S73, by the reflection that adds the most at their top.

### Polymorph S73

DFT's static cell, in P1, has a = 7.543, b = 7.546 and c = 7.562 Å, with α = 82.7°, β = 88.5° and γ = 82.3°. The thermal strain comes from the learned potential's phonons in twelve strained cells. To first order it is the elastic compliance times Σ E·γ/V, where E is a mode's energy with its zero-point part, γ its Grüneisen tensor and V the volume. At 300 K that gives 0.78%, 0.53% and 0.79% along a, b and c. The cell then has a = 7.601, b = 7.584 and c = 7.621 Å, with α = 83.2°, β = 88.6° and γ = 82.5°, which is 2.2% larger in volume. The fractional coordinates are left as DFT's.

#### Thermal motion

An atom of mass m has U = Σ E·e·e*/(m·ω²), averaged over the mesh's wave vectors and summed over the branches, where E is a mode's energy with its zero-point part and e the atom's part of its eigenvector. These come from the learned potential's harmonic phonons, on a mesh of 8×8×8. A finite mesh misses a little of the longest waves' motion. At 300 K the distinct sites have the following, in Å², with B = 8π²U for the mean.

| Element and Wyckoff letter | x | y | z | Least U | Middle | Greatest | Mean U | B |
| --- | --- | --- | --- | --- | --- | --- | --- | --- |
| F a | 0.3557 | 0.5277 | 0.9221 | 0.0064 | 0.0143 | 0.0390 | 0.0199 | 1.57 |
| F a | 0.0022 | 0.2209 | 0.9514 | 0.0058 | 0.0123 | 0.0203 | 0.0128 | 1.01 |
| F a | 0.6232 | 0.2430 | 0.0686 | 0.0060 | 0.0136 | 0.0241 | 0.0145 | 1.15 |
| F a | 0.1731 | 0.7647 | 0.5116 | 0.0067 | 0.0149 | 0.0284 | 0.0167 | 1.32 |
| F a | 0.8294 | 0.5830 | 0.4475 | 0.0071 | 0.0121 | 0.0235 | 0.0142 | 1.12 |
| F a | 0.6130 | 0.9409 | 0.2651 | 0.0073 | 0.0154 | 0.0170 | 0.0132 | 1.04 |
| F a | 0.5059 | 0.0911 | 0.7519 | 0.0076 | 0.0145 | 0.0215 | 0.0145 | 1.15 |
| F a | 0.5336 | 0.7549 | 0.5746 | 0.0071 | 0.0146 | 0.0196 | 0.0138 | 1.09 |
| F a | 0.1844 | 0.4399 | 0.2391 | 0.0066 | 0.0145 | 0.0313 | 0.0175 | 1.38 |
| F a | 0.3091 | 0.2120 | 0.0192 | 0.0064 | 0.0142 | 0.0538 | 0.0248 | 1.96 |
| F a | 0.0706 | 0.7182 | 0.9261 | 0.0060 | 0.0154 | 0.0301 | 0.0172 | 1.35 |
| F a | 0.3593 | 0.4391 | 0.5441 | 0.0070 | 0.0158 | 0.0210 | 0.0146 | 1.15 |
| F a | 0.8741 | 0.4989 | 0.0631 | 0.0064 | 0.0122 | 0.0247 | 0.0144 | 1.14 |
| F a | 0.0598 | 0.4843 | 0.7277 | 0.0065 | 0.0150 | 0.0351 | 0.0189 | 1.49 |
| F a | 0.7975 | 0.9847 | 0.9463 | 0.0059 | 0.0135 | 0.0234 | 0.0142 | 1.12 |
| F a | 0.9991 | 0.7778 | 0.2238 | 0.0066 | 0.0170 | 0.0676 | 0.0304 | 2.40 |
| F a | 0.1538 | 0.9924 | 0.7771 | 0.0071 | 0.0156 | 0.0172 | 0.0133 | 1.05 |
| F a | 0.0171 | 0.0855 | 0.2522 | 0.0070 | 0.0128 | 0.0266 | 0.0155 | 1.22 |
| F a | 0.6559 | 0.2531 | 0.4431 | 0.0071 | 0.0137 | 0.0207 | 0.0138 | 1.09 |
| F a | 0.3131 | 0.8959 | 0.1030 | 0.0066 | 0.0112 | 0.0201 | 0.0126 | 1.00 |
| F a | 0.0091 | 0.2678 | 0.5189 | 0.0062 | 0.0175 | 0.0212 | 0.0149 | 1.18 |
| F a | 0.8513 | 0.9468 | 0.5818 | 0.0076 | 0.0149 | 0.0223 | 0.0149 | 1.18 |
| F a | 0.3185 | 0.0734 | 0.4425 | 0.0074 | 0.0154 | 0.0208 | 0.0145 | 1.15 |
| F a | 0.5830 | 0.7768 | 0.9445 | 0.0057 | 0.0142 | 0.0236 | 0.0145 | 1.15 |
| F a | 0.5406 | 0.5688 | 0.2522 | 0.0078 | 0.0161 | 0.0214 | 0.0151 | 1.19 |
| F a | 0.6689 | 0.4414 | 0.7514 | 0.0078 | 0.0160 | 0.0219 | 0.0152 | 1.20 |
| Co a | 0.6131 | 0.5090 | 0.0023 | 0.0058 | 0.0070 | 0.0089 | 0.0072 | 0.57 |
| Co a | 0.5813 | 0.0091 | 0.5144 | 0.0066 | 0.0078 | 0.0085 | 0.0076 | 0.60 |
| Co a | 0.0959 | 0.5257 | 0.4665 | 0.0064 | 0.0070 | 0.0099 | 0.0077 | 0.61 |
| Mo a | 0.0512 | 0.9511 | 0.0327 | 0.0044 | 0.0061 | 0.0068 | 0.0058 | 0.45 |
| Mo a | 0.1248 | 0.4431 | 0.9818 | 0.0044 | 0.0052 | 0.0063 | 0.0053 | 0.42 |
| Mo a | 0.5967 | 0.5060 | 0.5042 | 0.0057 | 0.0063 | 0.0068 | 0.0063 | 0.50 |
| Mo a | 0.0828 | 0.0176 | 0.5147 | 0.0055 | 0.0067 | 0.0070 | 0.0064 | 0.50 |
| Mo a | 0.5343 | 0.0212 | 0.0150 | 0.0045 | 0.0049 | 0.0063 | 0.0053 | 0.41 |

| T (K) | Mean U of F | Mean U of Co | Mean U of Mo |
| --- | --- | --- | --- |
| 0 | 0.0043 | 0.0018 | 0.0011 |
| 100 | 0.0068 | 0.0030 | 0.0022 |
| 200 | 0.0112 | 0.0052 | 0.0040 |
| 300 | 0.0160 | 0.0075 | 0.0058 |
| 400 | 0.0210 | 0.0099 | 0.0076 |
| 600 | 0.0310 | 0.0147 | 0.0114 |
| 900 | 0.0462 | 0.0220 | 0.0170 |

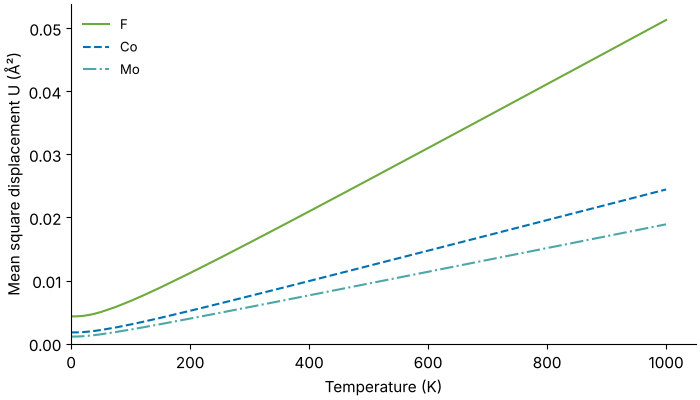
The harmonic mean square displacement along one direction in S73, averaged over directions and over each element's atoms. What remains at 0 K is zero-point motion.

#### The strongest X-ray line, worked through

For 0 0 2, d = 3.7836 Å, so 2θ = 23.49° and sin θ/λ = 0.1321 per Å. Each element's sum is over its atoms in the calculated cell of 34, and holds their phases and thermal factors.

| Element | f (electrons) | Sum, real part | Imaginary part |
| --- | --- | --- | --- |
| F | 7.84 | 3.221 | −0.049 |
| Co | 23.56 | 2.863 | −0.199 |
| Mo | 36.89 | 4.812 | 0.592 |

Adding f times each sum gives |F| = 270.8 electrons. The line's strength is |F|² times the number of equivalent reflections, 2, times the Lorentz and polarisation factor (1 + cos²2θ)/(sin²θ·cos θ) = 45.4. Neutrons have the same form without the factor 1 + cos²2θ.

#### Lines

From 2θ = 3.1° to 70°, 294 distinct reflections reach 1% of the strongest for X-rays or for neutrons. These are the 150 strongest. Reflections that overlap are listed apart.

| h k l | d (Å) | 2θ (°) | Equivalents | X-ray F (electrons) | X-ray strength (strongest = 100) | Neutron F (fm) | Neutron strength (strongest = 100) |
| --- | --- | --- | --- | --- | --- | --- | --- |
| 0 0 1 | 7.5672 | 11.68 | 2 | 22.9 | 3.0 | 9.2 | 9.9 |
| 1 0 0 | 7.5354 | 11.73 | 2 | 23.3 | 3.1 | 8.8 | 9.0 |
| 0 1 0 | 7.4682 | 11.84 | 2 | 19.2 | 2.1 | 6.5 | 4.8 |
| 0 1 1 | 5.6526 | 15.66 | 2 | 27.8 | 2.4 | 9.9 | 6.5 |
| 1 1 1 | 4.7669 | 18.60 | 2 | 47.5 | 5.0 | 16.5 | 12.8 |
| 1 1 −1 | 4.3517 | 20.39 | 2 | 53.4 | 5.2 | 15.5 | 9.5 |
| −1 1 1 | 4.3110 | 20.59 | 2 | 29.4 | 1.6 | 12.4 | 6.0 |
| 1 −1 1 | 4.0359 | 22.01 | 2 | 40.2 | 2.5 | 14.5 | 7.2 |
| 0 0 2 | 3.7836 | 23.49 | 2 | 270.8 | 100.0 | 57.7 | 100.0 |
| 2 0 0 | 3.7677 | 23.59 | 2 | 258.6 | 90.4 | 54.4 | 87.9 |
| 0 2 0 | 3.7341 | 23.81 | 2 | 247.0 | 80.9 | 47.4 | 65.8 |
| 2 1 0 | 3.5538 | 25.04 | 2 | 68.8 | 5.7 | 13.1 | 4.5 |
| −1 2 1 | 3.0415 | 29.34 | 2 | 71.0 | 4.3 | 18.7 | 6.9 |
| 2 −1 1 | 2.9047 | 30.76 | 2 | 31.9 | 0.8 | 17.0 | 5.2 |
| 2 2 0 | 2.8424 | 31.45 | 2 | 182.1 | 24.4 | 15.0 | 3.9 |
| 0 2 2 | 2.8263 | 31.63 | 2 | 182.5 | 24.2 | 13.0 | 2.9 |
| 1 2 2 | 2.7420 | 32.63 | 2 | 41.2 | 1.2 | 20.3 | 6.6 |
| 2 0 2 | 2.6814 | 33.39 | 2 | 180.3 | 21.0 | 6.0 | 0.6 |
| 2 0 −2 | 2.6583 | 33.69 | 2 | 137.4 | 12.0 | 12.8 | 2.5 |
| 0 2 −2 | 2.5161 | 35.65 | 2 | 129.9 | 9.4 | 24.4 | 8.1 |
| 2 −2 0 | 2.4957 | 35.96 | 2 | 125.1 | 8.6 | 21.4 | 6.2 |
| 3 1 0 | 2.4796 | 36.20 | 2 | 39.3 | 0.8 | 30.1 | 12.0 |
| 0 1 3 | 2.4783 | 36.22 | 2 | 26.5 | 0.4 | 24.0 | 7.6 |
| 1 2 −2 | 2.4472 | 36.69 | 2 | 50.9 | 1.4 | 25.7 | 8.5 |
| 1 3 1 | 2.4249 | 37.04 | 2 | 42.7 | 0.9 | 19.4 | 4.8 |
| 1 1 3 | 2.3910 | 37.59 | 2 | 74.4 | 2.8 | 47.6 | 28.1 |
| 3 0 1 | 2.3901 | 37.60 | 2 | 28.3 | 0.4 | 30.5 | 11.5 |
| 3 1 1 | 2.3898 | 37.61 | 2 | 16.2 | 0.1 | 25.9 | 8.3 |
| 2 2 2 | 2.3834 | 37.71 | 2 | 109.8 | 6.0 | 49.5 | 30.1 |
| 3 1 −1 | 2.3243 | 38.71 | 2 | 111.4 | 5.8 | 73.6 | 63.5 |
| −1 1 3 | 2.3191 | 38.80 | 2 | 65.7 | 2.0 | 65.5 | 50.2 |
| 0 1 −3 | 2.3101 | 38.96 | 2 | 28.2 | 0.4 | 31.6 | 11.6 |
| 3 −1 0 | 2.2928 | 39.26 | 2 | 5.1 | 0.0 | 30.4 | 10.6 |
| 0 3 −1 | 2.2875 | 39.36 | 2 | 30.5 | 0.4 | 26.8 | 8.2 |
| 1 −3 0 | 2.2776 | 39.53 | 2 | 60.4 | 1.6 | 37.1 | 15.6 |
| 1 3 −1 | 2.2632 | 39.80 | 2 | 26.0 | 0.3 | 57.2 | 36.6 |
| −1 3 1 | 2.2459 | 40.12 | 2 | 80.0 | 2.8 | 74.3 | 60.8 |
| 3 2 0 | 2.2215 | 40.58 | 2 | 18.2 | 0.1 | 27.2 | 8.0 |
| 2 3 0 | 2.2128 | 40.74 | 2 | 7.8 | 0.0 | 24.4 | 6.4 |
| −3 1 1 | 2.2114 | 40.77 | 2 | 24.2 | 0.2 | 25.5 | 6.9 |
| 0 3 2 | 2.1998 | 40.99 | 2 | 21.7 | 0.2 | 24.9 | 6.6 |
| 1 −1 3 | 2.1890 | 41.21 | 2 | 131.9 | 7.1 | 93.3 | 91.3 |
| 2 3 1 | 2.1885 | 41.22 | 2 | 38.9 | 0.6 | 43.2 | 19.6 |
| 1 3 2 | 2.1829 | 41.33 | 2 | 13.6 | 0.1 | 27.8 | 8.1 |
| 3 −1 1 | 2.1777 | 41.43 | 2 | 74.4 | 2.2 | 69.2 | 49.9 |
| 2 2 −2 | 2.1759 | 41.47 | 2 | 110.7 | 4.9 | 36.9 | 14.2 |
| −2 2 2 | 2.1555 | 41.88 | 2 | 104.6 | 4.3 | 30.5 | 9.5 |
| 2 1 3 | 2.1212 | 42.59 | 2 | 45.6 | 0.8 | 33.8 | 11.3 |
| 3 1 2 | 2.1201 | 42.61 | 2 | 46.3 | 0.8 | 37.1 | 13.6 |
| 2 0 3 | 2.1045 | 42.94 | 2 | 25.0 | 0.2 | 26.6 | 6.9 |
| 3 2 −1 | 2.0888 | 43.28 | 2 | 25.2 | 0.2 | 36.5 | 12.8 |
| 2 0 −3 | 2.0877 | 43.30 | 2 | 11.8 | 0.1 | 22.3 | 4.8 |
| −1 2 3 | 2.0760 | 43.56 | 2 | 18.4 | 0.1 | 34.8 | 11.5 |
| −1 3 2 | 2.0470 | 44.21 | 2 | 80.0 | 2.2 | 43.5 | 17.5 |
| 3 1 −2 | 2.0307 | 44.58 | 2 | 52.1 | 0.9 | 40.4 | 14.9 |
| 2 −2 2 | 2.0179 | 44.88 | 2 | 154.6 | 8.0 | 13.4 | 1.6 |
| −3 1 2 | 1.9854 | 45.66 | 2 | 16.7 | 0.1 | 29.9 | 7.8 |
| 3 2 2 | 1.9831 | 45.71 | 2 | 40.6 | 0.5 | 25.0 | 5.5 |
| 2 2 3 | 1.9820 | 45.74 | 2 | 55.4 | 1.0 | 39.5 | 13.7 |
| 3 −2 0 | 1.9695 | 46.05 | 2 | 61.7 | 1.2 | 33.5 | 9.7 |
| 1 3 −2 | 1.9603 | 46.28 | 2 | 45.2 | 0.6 | 33.7 | 9.7 |
| 1 2 −3 | 1.9507 | 46.52 | 2 | 74.8 | 1.7 | 39.3 | 13.1 |
| −2 3 1 | 1.9419 | 46.74 | 2 | 62.1 | 1.2 | 28.5 | 6.9 |
| 2 −1 3 | 1.9418 | 46.74 | 2 | 37.9 | 0.4 | 23.0 | 4.5 |
| 3 −1 2 | 1.9373 | 46.86 | 2 | 30.8 | 0.3 | 23.6 | 4.7 |
| −3 2 1 | 1.9317 | 47.00 | 2 | 82.5 | 2.1 | 43.8 | 16.0 |
| 3 3 0 | 1.8949 | 47.97 | 2 | 44.9 | 0.6 | 33.4 | 9.0 |
| 0 0 4 | 1.8918 | 48.06 | 2 | 229.9 | 15.2 | 89.0 | 63.7 |
| 0 1 4 | 1.8866 | 48.20 | 2 | 93.5 | 2.5 | 33.7 | 9.1 |
| 4 1 0 | 1.8854 | 48.23 | 2 | 130.2 | 4.8 | 51.2 | 20.9 |
| 4 0 0 | 1.8839 | 48.27 | 2 | 191.7 | 10.5 | 72.4 | 41.7 |
| 1 4 0 | 1.8696 | 48.66 | 2 | 78.6 | 1.7 | 30.8 | 7.4 |
| 1 −3 2 | 1.8680 | 48.71 | 2 | 42.1 | 0.5 | 24.9 | 4.9 |
| 0 4 0 | 1.8671 | 48.73 | 2 | 197.8 | 10.9 | 83.7 | 55.0 |
| 1 4 1 | 1.8671 | 48.73 | 2 | 107.8 | 3.2 | 40.8 | 13.1 |
| 0 4 1 | 1.8635 | 48.83 | 2 | 98.8 | 2.7 | 43.7 | 14.9 |
| 4 1 1 | 1.8459 | 49.33 | 2 | 83.0 | 1.9 | 30.4 | 7.1 |
| 4 1 −1 | 1.8134 | 50.27 | 2 | 86.0 | 1.9 | 35.2 | 9.2 |
| 2 2 −3 | 1.8038 | 50.56 | 2 | 74.3 | 1.4 | 35.3 | 9.2 |
| 3 3 −1 | 1.7985 | 50.72 | 2 | 74.1 | 1.4 | 25.4 | 4.8 |
| 4 2 0 | 1.7769 | 51.38 | 2 | 182.4 | 8.2 | 71.3 | 36.5 |
| 0 2 4 | 1.7723 | 51.52 | 2 | 188.8 | 8.7 | 62.3 | 27.8 |
| 1 4 −1 | 1.7671 | 51.69 | 2 | 102.9 | 2.6 | 39.6 | 11.2 |
| 2 4 0 | 1.7663 | 51.71 | 2 | 181.1 | 8.0 | 72.2 | 37.0 |
| 0 4 2 | 1.7569 | 52.01 | 2 | 179.4 | 7.7 | 71.6 | 36.1 |
| −1 4 1 | 1.7561 | 52.03 | 2 | 116.7 | 3.3 | 52.7 | 19.5 |
| −4 1 1 | 1.7338 | 52.76 | 2 | 82.7 | 1.6 | 36.9 | 9.4 |
| 3 1 −3 | 1.7282 | 52.94 | 2 | 61.2 | 0.9 | 30.5 | 6.4 |
| 2 −2 3 | 1.7138 | 53.42 | 2 | 52.5 | 0.6 | 27.7 | 5.2 |
| 4 1 2 | 1.7136 | 53.43 | 2 | 78.1 | 1.4 | 27.6 | 5.2 |
| 4 2 −1 | 1.7060 | 53.68 | 2 | 81.3 | 1.5 | 37.7 | 9.5 |
| 2 0 4 | 1.6965 | 54.01 | 2 | 206.6 | 9.4 | 69.7 | 32.2 |
| 4 0 2 | 1.6922 | 54.16 | 2 | 182.1 | 7.3 | 60.5 | 24.1 |
| 2 0 −4 | 1.6848 | 54.41 | 2 | 161.2 | 5.6 | 57.7 | 21.8 |
| 2 −3 2 | 1.6841 | 54.44 | 2 | 47.5 | 0.5 | 28.5 | 5.3 |
| 4 0 −2 | 1.6806 | 54.56 | 2 | 145.2 | 4.5 | 55.5 | 20.0 |
| 2 4 −1 | 1.6784 | 54.64 | 2 | 88.8 | 1.7 | 28.9 | 5.4 |
| −1 4 2 | 1.6654 | 55.10 | 2 | 81.2 | 1.4 | 38.3 | 9.4 |
| 3 −3 0 | 1.6638 | 55.16 | 2 | 83.4 | 1.5 | 37.5 | 9.0 |
| 4 1 −2 | 1.6626 | 55.20 | 2 | 122.7 | 3.2 | 35.4 | 8.0 |
| −2 1 4 | 1.6597 | 55.31 | 2 | 117.9 | 2.9 | 32.4 | 6.7 |
| 4 2 2 | 1.6490 | 55.70 | 2 | 154.5 | 4.9 | 33.5 | 7.1 |
| 2 2 4 | 1.6485 | 55.72 | 2 | 189.8 | 7.4 | 59.7 | 22.4 |
| 2 1 −4 | 1.6278 | 56.49 | 2 | 118.9 | 2.8 | 46.8 | 13.5 |
| −4 1 2 | 1.6176 | 56.88 | 2 | 131.2 | 3.4 | 47.2 | 13.6 |
| 1 −3 3 | 1.6098 | 57.18 | 2 | 86.3 | 1.4 | 62.2 | 23.5 |
| 4 3 0 | 1.6055 | 57.34 | 2 | 87.1 | 1.5 | 31.1 | 5.8 |
| 1 4 −2 | 1.6027 | 57.45 | 2 | 73.8 | 1.0 | 31.2 | 5.9 |
| 0 4 −2 | 1.6023 | 57.47 | 2 | 139.5 | 3.7 | 42.1 | 10.6 |
| 3 −3 1 | 1.6011 | 57.51 | 2 | 60.4 | 0.7 | 52.2 | 16.3 |
| 0 3 4 | 1.5979 | 57.64 | 2 | 81.4 | 1.3 | 31.4 | 5.9 |
| 1 2 −4 | 1.5941 | 57.79 | 2 | 54.4 | 0.6 | 37.5 | 8.4 |
| 2 −4 0 | 1.5929 | 57.84 | 2 | 119.3 | 2.7 | 27.8 | 4.6 |
| 1 3 4 | 1.5927 | 57.85 | 2 | 54.1 | 0.6 | 28.7 | 4.9 |
| 0 4 3 | 1.5913 | 57.90 | 2 | 76.7 | 1.1 | 37.7 | 8.4 |
| −2 4 1 | 1.5896 | 57.97 | 2 | 77.8 | 1.1 | 33.0 | 6.4 |
| −4 2 1 | 1.5797 | 58.37 | 2 | 77.3 | 1.1 | 40.0 | 9.4 |
| −3 3 2 | 1.5649 | 58.97 | 2 | 88.3 | 1.4 | 39.5 | 9.0 |
| 4 3 −1 | 1.5450 | 59.81 | 2 | 81.9 | 1.2 | 42.6 | 10.2 |
| −1 3 4 | 1.5353 | 60.23 | 2 | 72.4 | 0.9 | 32.6 | 5.9 |
| 3 4 2 | 1.5331 | 60.33 | 2 | 77.2 | 1.0 | 45.2 | 11.4 |
| −2 4 2 | 1.5208 | 60.86 | 2 | 114.2 | 2.2 | 30.7 | 5.2 |
| 3 −2 3 | 1.5130 | 61.21 | 2 | 91.3 | 1.4 | 45.6 | 11.3 |
| 2 2 −4 | 1.5104 | 61.33 | 2 | 156.2 | 4.0 | 69.0 | 25.9 |
| −4 2 2 | 1.4971 | 61.93 | 2 | 130.7 | 2.8 | 60.6 | 19.7 |
| 3 −3 2 | 1.4844 | 62.52 | 2 | 87.2 | 1.2 | 53.9 | 15.4 |
| −1 1 5 | 1.4780 | 62.82 | 2 | 20.7 | 0.1 | 38.0 | 7.6 |
| 5 1 −1 | 1.4772 | 62.86 | 2 | 53.1 | 0.4 | 42.4 | 9.4 |
| 2 −2 4 | 1.4582 | 63.78 | 2 | 165.1 | 4.1 | 63.3 | 20.6 |
| 4 −2 2 | 1.4524 | 64.06 | 2 | 125.2 | 2.4 | 30.5 | 4.7 |
| 4 3 −2 | 1.4362 | 64.87 | 2 | 90.1 | 1.2 | 35.5 | 6.3 |
| 1 4 −3 | 1.4238 | 65.51 | 2 | 78.8 | 0.9 | 34.9 | 6.0 |
| 4 4 0 | 1.4212 | 65.64 | 2 | 132.1 | 2.5 | 56.2 | 15.5 |
| 2 −4 2 | 1.4206 | 65.67 | 2 | 149.6 | 3.2 | 80.6 | 32.0 |
| 3 4 3 | 1.4206 | 65.67 | 2 | 72.6 | 0.8 | 35.1 | 6.1 |
| 0 4 4 | 1.4131 | 66.06 | 2 | 139.6 | 2.7 | 58.5 | 16.7 |
| 4 2 −3 | 1.4113 | 66.16 | 2 | 65.8 | 0.6 | 31.1 | 4.7 |
| −3 4 1 | 1.4107 | 66.19 | 2 | 75.2 | 0.8 | 34.7 | 5.9 |
| 2 2 5 | 1.3916 | 67.22 | 2 | 39.0 | 0.2 | 36.4 | 6.3 |
| 5 2 2 | 1.3915 | 67.23 | 2 | 36.6 | 0.2 | 39.6 | 7.5 |
| −2 1 5 | 1.3912 | 67.24 | 2 | 55.5 | 0.4 | 33.7 | 5.4 |
| −4 2 3 | 1.3782 | 67.96 | 2 | 82.2 | 0.9 | 45.3 | 9.7 |
| 2 4 4 | 1.3710 | 68.37 | 2 | 125.5 | 2.1 | 31.9 | 4.7 |
| 3 5 1 | 1.3686 | 68.50 | 2 | 78.4 | 0.8 | 59.4 | 16.4 |
| 2 3 −4 | 1.3669 | 68.60 | 2 | 79.5 | 0.8 | 38.6 | 6.9 |
| 5 3 1 | 1.3655 | 68.68 | 2 | 21.3 | 0.1 | 32.2 | 4.8 |
| 0 3 5 | 1.3652 | 68.70 | 2 | 58.3 | 0.4 | 40.4 | 7.6 |
| 3 5 0 | 1.3636 | 68.79 | 2 | 40.6 | 0.2 | 40.6 | 7.6 |
| 1 3 5 | 1.3623 | 68.86 | 2 | 46.6 | 0.3 | 61.3 | 17.3 |
| −4 3 2 | 1.3533 | 69.39 | 2 | 104.2 | 1.4 | 51.2 | 12.0 |

### Limits

As a test, six supercells were drawn from the harmonic phonons' own distribution of displacements, with zero-point motion. This is the rms force that the harmonic constants miss in them, as a share of the whole, at the first of 100, 300 and 600 K where it passes 40%. A large share need not shift an element's mean frequency much.

| T (K) | All atoms of S73 | F | Co | Mo |
| --- | --- | --- | --- | --- |
| 600 | 39% | 41% | 46% | 35% |

Texture, absorption, anomalous scattering and diffuse scattering are left out. The neutron pattern is the nuclei's alone, with no magnetic lines. For Co in S73 46% of the rms force isn't harmonic at 600 K, so that element's motion is rough from there. No separate long-range electric term is added to the phonons, so the splitting of longitudinal from transverse optical modes is missing at Γ and rough near it. Fluorescence from Co would raise the background at this wavelength (copper Kα₁).

## Local structure and the atoms' vibrations of polymorph S73

The phonons here are calculated in the learned interatomic potential that was used for the structure search.

Total scattering and X-ray absorption fine structure see distances between atoms, blurred by vibration. Neighbours tend to move together, so the blur is less than their separate motions would give. For two atoms joined by the unit vector d, the mean square relative displacement is σ² = d·U₁·d + d·U₂·d − 2⟨(d·u₁)(d·u₂)⟩, where U is an atom's own mean square displacement and the last term is summed over all the phonons with their phases.

### Polymorph S73

The phonons are the learned potential's, from a supercell of 476 atoms and a mesh of 8×8×8 wave vectors. Distances are those of its static structure, with no thermal expansion.

#### Near contacts

Each row is a set of contacts that symmetry makes equal, in the first shell of its two elements. Two elements are listed if their shortest distance is within 1.25 times the larger of their nearest-neighbour distances. A shell ends at the widest gap in their distances that begins within 1.35 times the shortest. σ² is in Å². The last column is the share of the two atoms' separate motion at 300 K that their moving together removes.

| Pair | Length (Å) | In the primitive cell | σ² at 20 K | σ² at 100 K | σ² at 200 K | σ² at 300 K | σ² at 450 K | σ² at 600 K | Correlation |
| --- | --- | --- | --- | --- | --- | --- | --- | --- | --- |
| F–F | 2.332 | 1 | 0.0041 | 0.0042 | 0.0048 | 0.0057 | 0.0076 | 0.0096 | 80% |
| F–F | 2.349 | 1 | 0.0043 | 0.0045 | 0.0054 | 0.0067 | 0.0091 | 0.0116 | 72% |
| F–F | 2.361 | 1 | 0.0043 | 0.0045 | 0.0052 | 0.0064 | 0.0086 | 0.0109 | 81% |
| F–F | 2.362 | 1 | 0.0045 | 0.0047 | 0.0055 | 0.0068 | 0.0091 | 0.0116 | 76% |
| F–F | 2.368 | 1 | 0.0045 | 0.0047 | 0.0057 | 0.0071 | 0.0096 | 0.0123 | 70% |
| F–F | 2.374 | 1 | 0.0045 | 0.0046 | 0.0054 | 0.0067 | 0.0090 | 0.0114 | 72% |
| F–F | 2.383 | 1 | 0.0046 | 0.0049 | 0.0059 | 0.0075 | 0.0101 | 0.0130 | 68% |
| F–F | 2.397 | 1 | 0.0048 | 0.0051 | 0.0063 | 0.0080 | 0.0109 | 0.0140 | 77% |
| F–F | 2.406 | 1 | 0.0046 | 0.0048 | 0.0058 | 0.0073 | 0.0099 | 0.0127 | 69% |
| F–F | 2.412 | 1 | 0.0048 | 0.0052 | 0.0063 | 0.0080 | 0.0109 | 0.0141 | 70% |
| F–F | 2.417 | 1 | 0.0047 | 0.0049 | 0.0058 | 0.0073 | 0.0098 | 0.0126 | 72% |
| F–F | 2.434 | 1 | 0.0049 | 0.0052 | 0.0064 | 0.0082 | 0.0112 | 0.0145 | 67% |
| F–F | 2.437 | 1 | 0.0048 | 0.0051 | 0.0062 | 0.0078 | 0.0106 | 0.0136 | 73% |
| F–F | 2.444 | 1 | 0.0050 | 0.0054 | 0.0068 | 0.0088 | 0.0121 | 0.0155 | 68% |
| F–F | 2.460 | 1 | 0.0051 | 0.0056 | 0.0071 | 0.0092 | 0.0127 | 0.0164 | 68% |
| F–F | 2.490 | 1 | 0.0053 | 0.0060 | 0.0080 | 0.0106 | 0.0148 | 0.0192 | 55% |
| F–F | 2.491 | 1 | 0.0052 | 0.0059 | 0.0080 | 0.0106 | 0.0148 | 0.0192 | 61% |
| F–F | 2.516 | 1 | 0.0053 | 0.0061 | 0.0081 | 0.0108 | 0.0151 | 0.0196 | 53% |
| F–F | 2.549 | 1 | 0.0052 | 0.0061 | 0.0084 | 0.0111 | 0.0156 | 0.0203 | 43% |
| F–F | 2.572 | 1 | 0.0052 | 0.0061 | 0.0083 | 0.0110 | 0.0155 | 0.0201 | 47% |
| F–F | 2.580 | 1 | 0.0056 | 0.0062 | 0.0082 | 0.0108 | 0.0152 | 0.0197 | 57% |
| F–F | 2.585 | 1 | 0.0055 | 0.0059 | 0.0077 | 0.0100 | 0.0139 | 0.0180 | 58% |
| F–F | 2.605 | 1 | 0.0066 | 0.0082 | 0.0122 | 0.0168 | 0.0242 | 0.0317 | 52% |
| F–F | 2.611 | 1 | 0.0057 | 0.0067 | 0.0093 | 0.0126 | 0.0178 | 0.0232 | 44% |
| F–F | 2.630 | 1 | 0.0080 | 0.0100 | 0.0151 | 0.0211 | 0.0305 | 0.0401 | 62% |
| F–F | 2.642 | 1 | 0.0054 | 0.0059 | 0.0078 | 0.0102 | 0.0143 | 0.0185 | 60% |
| F–F | 2.646 | 1 | 0.0054 | 0.0067 | 0.0097 | 0.0131 | 0.0187 | 0.0244 | 26% |
| F–F | 2.649 | 1 | 0.0058 | 0.0064 | 0.0086 | 0.0113 | 0.0159 | 0.0207 | 55% |
| F–F | 2.660 | 1 | 0.0064 | 0.0074 | 0.0104 | 0.0141 | 0.0200 | 0.0262 | 46% |
| F–F | 2.661 | 1 | 0.0059 | 0.0065 | 0.0086 | 0.0114 | 0.0160 | 0.0209 | 56% |
| F–F | 2.662 | 1 | 0.0065 | 0.0082 | 0.0120 | 0.0166 | 0.0238 | 0.0312 | 55% |
| F–F | 2.665 | 1 | 0.0059 | 0.0066 | 0.0088 | 0.0117 | 0.0165 | 0.0214 | 52% |
| F–F | 2.667 | 1 | 0.0061 | 0.0070 | 0.0098 | 0.0132 | 0.0187 | 0.0244 | 54% |
| F–F | 2.676 | 1 | 0.0059 | 0.0067 | 0.0091 | 0.0121 | 0.0171 | 0.0223 | 51% |
| F–F | 2.679 | 1 | 0.0057 | 0.0068 | 0.0096 | 0.0129 | 0.0184 | 0.0239 | 47% |
| F–F | 2.684 | 1 | 0.0072 | 0.0098 | 0.0151 | 0.0212 | 0.0307 | 0.0403 | 50% |
| F–F | 2.686 | 1 | 0.0060 | 0.0066 | 0.0090 | 0.0120 | 0.0169 | 0.0220 | 55% |
| F–F | 2.687 | 1 | 0.0059 | 0.0066 | 0.0090 | 0.0121 | 0.0170 | 0.0222 | 59% |
| F–F | 2.688 | 1 | 0.0061 | 0.0074 | 0.0107 | 0.0146 | 0.0208 | 0.0272 | 35% |
| F–F | 2.688 | 1 | 0.0071 | 0.0096 | 0.0147 | 0.0206 | 0.0298 | 0.0392 | 66% |
| F–F | 2.700 | 1 | 0.0058 | 0.0065 | 0.0088 | 0.0117 | 0.0165 | 0.0214 | 56% |
| F–F | 2.701 | 1 | 0.0066 | 0.0078 | 0.0111 | 0.0152 | 0.0217 | 0.0284 | 43% |
| F–F | 2.702 | 1 | 0.0061 | 0.0072 | 0.0102 | 0.0138 | 0.0196 | 0.0257 | 41% |
| F–F | 2.703 | 1 | 0.0056 | 0.0062 | 0.0082 | 0.0108 | 0.0151 | 0.0196 | 57% |
| F–F | 2.716 | 1 | 0.0058 | 0.0065 | 0.0089 | 0.0119 | 0.0167 | 0.0218 | 59% |
| F–F | 2.717 | 1 | 0.0058 | 0.0067 | 0.0092 | 0.0123 | 0.0174 | 0.0227 | 51% |
| F–F | 2.719 | 1 | 0.0065 | 0.0079 | 0.0116 | 0.0159 | 0.0228 | 0.0299 | 38% |
| F–F | 2.720 | 1 | 0.0069 | 0.0086 | 0.0128 | 0.0177 | 0.0254 | 0.0333 | 44% |
| F–F | 2.726 | 1 | 0.0063 | 0.0075 | 0.0106 | 0.0145 | 0.0206 | 0.0270 | 41% |
| F–F | 2.730 | 1 | 0.0066 | 0.0080 | 0.0117 | 0.0161 | 0.0231 | 0.0302 | 55% |
| F–F | 2.733 | 1 | 0.0065 | 0.0079 | 0.0115 | 0.0157 | 0.0225 | 0.0295 | 41% |
| F–F | 2.734 | 1 | 0.0060 | 0.0071 | 0.0100 | 0.0136 | 0.0192 | 0.0251 | 45% |
| F–F | 2.737 | 1 | 0.0059 | 0.0075 | 0.0110 | 0.0151 | 0.0215 | 0.0282 | 34% |
| F–F | 2.740 | 1 | 0.0065 | 0.0078 | 0.0113 | 0.0155 | 0.0222 | 0.0290 | 41% |
| F–F | 2.741 | 1 | 0.0068 | 0.0084 | 0.0125 | 0.0172 | 0.0248 | 0.0325 | 42% |
| F–F | 2.745 | 1 | 0.0072 | 0.0094 | 0.0143 | 0.0199 | 0.0287 | 0.0378 | 48% |
| F–F | 2.752 | 1 | 0.0085 | 0.0105 | 0.0159 | 0.0222 | 0.0321 | 0.0422 | 35% |
| F–F | 2.759 | 1 | 0.0064 | 0.0079 | 0.0115 | 0.0157 | 0.0225 | 0.0294 | 47% |
| F–F | 2.775 | 1 | 0.0062 | 0.0071 | 0.0097 | 0.0130 | 0.0185 | 0.0241 | 52% |
| F–F | 2.777 | 1 | 0.0069 | 0.0096 | 0.0148 | 0.0206 | 0.0298 | 0.0393 | 35% |
| F–F | 2.778 | 1 | 0.0061 | 0.0071 | 0.0099 | 0.0134 | 0.0190 | 0.0248 | 53% |
| F–F | 2.781 | 1 | 0.0058 | 0.0068 | 0.0095 | 0.0127 | 0.0180 | 0.0235 | 44% |
| F–F | 2.784 | 1 | 0.0069 | 0.0084 | 0.0124 | 0.0171 | 0.0245 | 0.0322 | 36% |
| F–F | 2.800 | 1 | 0.0066 | 0.0083 | 0.0122 | 0.0168 | 0.0241 | 0.0316 | 37% |
| F–F | 2.803 | 1 | 0.0064 | 0.0080 | 0.0118 | 0.0162 | 0.0232 | 0.0304 | 46% |
| F–F | 2.804 | 1 | 0.0080 | 0.0109 | 0.0172 | 0.0242 | 0.0351 | 0.0463 | 12% |
| F–F | 2.809 | 1 | 0.0061 | 0.0070 | 0.0097 | 0.0131 | 0.0186 | 0.0242 | 51% |
| F–F | 2.817 | 1 | 0.0080 | 0.0101 | 0.0155 | 0.0217 | 0.0314 | 0.0413 | 44% |
| F–F | 2.818 | 1 | 0.0063 | 0.0089 | 0.0137 | 0.0191 | 0.0276 | 0.0362 | 24% |
| F–F | 2.824 | 1 | 0.0105 | 0.0171 | 0.0291 | 0.0420 | 0.0619 | 0.0819 | 40% |
| F–F | 2.825 | 1 | 0.0058 | 0.0068 | 0.0094 | 0.0126 | 0.0178 | 0.0233 | 44% |
| F–F | 2.834 | 1 | 0.0064 | 0.0078 | 0.0112 | 0.0153 | 0.0219 | 0.0287 | 39% |
| F–F | 2.843 | 1 | 0.0070 | 0.0084 | 0.0123 | 0.0168 | 0.0242 | 0.0317 | 41% |
| F–F | 2.851 | 1 | 0.0071 | 0.0097 | 0.0151 | 0.0212 | 0.0307 | 0.0404 | 31% |
| F–F | 2.852 | 1 | 0.0062 | 0.0069 | 0.0095 | 0.0127 | 0.0180 | 0.0235 | 51% |
| F–F | 2.854 | 1 | 0.0059 | 0.0066 | 0.0091 | 0.0121 | 0.0171 | 0.0222 | 48% |
| F–F | 2.855 | 1 | 0.0063 | 0.0079 | 0.0116 | 0.0159 | 0.0228 | 0.0299 | 28% |
| F–F | 2.858 | 1 | 0.0058 | 0.0073 | 0.0105 | 0.0144 | 0.0205 | 0.0268 | 24% |
| F–F | 2.860 | 1 | 0.0072 | 0.0095 | 0.0148 | 0.0207 | 0.0300 | 0.0395 | 35% |
| F–F | 2.861 | 1 | 0.0073 | 0.0094 | 0.0144 | 0.0200 | 0.0289 | 0.0380 | 27% |
| F–F | 2.867 | 1 | 0.0074 | 0.0100 | 0.0156 | 0.0219 | 0.0317 | 0.0418 | 28% |
| F–F | 2.884 | 1 | 0.0091 | 0.0116 | 0.0181 | 0.0254 | 0.0370 | 0.0488 | 22% |
| F–F | 2.891 | 1 | 0.0062 | 0.0070 | 0.0096 | 0.0129 | 0.0182 | 0.0238 | 48% |
| F–F | 2.892 | 1 | 0.0066 | 0.0081 | 0.0119 | 0.0164 | 0.0235 | 0.0308 | 30% |
| F–F | 2.903 | 1 | 0.0071 | 0.0110 | 0.0180 | 0.0256 | 0.0373 | 0.0492 | 32% |
| F–F | 2.905 | 1 | 0.0068 | 0.0087 | 0.0132 | 0.0183 | 0.0264 | 0.0346 | 29% |
| F–F | 2.916 | 1 | 0.0065 | 0.0081 | 0.0119 | 0.0164 | 0.0235 | 0.0309 | 30% |
| F–F | 2.917 | 1 | 0.0065 | 0.0077 | 0.0111 | 0.0151 | 0.0215 | 0.0282 | 53% |
| F–F | 2.918 | 1 | 0.0077 | 0.0106 | 0.0168 | 0.0237 | 0.0345 | 0.0455 | 31% |
| F–F | 2.944 | 1 | 0.0070 | 0.0087 | 0.0131 | 0.0182 | 0.0262 | 0.0344 | 34% |
| F–F | 2.947 | 1 | 0.0094 | 0.0128 | 0.0205 | 0.0291 | 0.0426 | 0.0562 | 26% |
| F–F | 2.950 | 1 | 0.0059 | 0.0068 | 0.0094 | 0.0126 | 0.0178 | 0.0232 | 41% |
| F–F | 2.954 | 1 | 0.0069 | 0.0091 | 0.0140 | 0.0195 | 0.0281 | 0.0370 | 31% |
| F–F | 2.957 | 1 | 0.0068 | 0.0087 | 0.0130 | 0.0180 | 0.0259 | 0.0340 | 33% |
| F–F | 2.964 | 1 | 0.0067 | 0.0085 | 0.0126 | 0.0174 | 0.0251 | 0.0329 | 28% |
| F–F | 2.970 | 1 | 0.0073 | 0.0093 | 0.0140 | 0.0195 | 0.0282 | 0.0371 | 29% |
| F–F | 2.971 | 1 | 0.0105 | 0.0173 | 0.0296 | 0.0429 | 0.0632 | 0.0837 | 8% |
| F–F | 2.979 | 1 | 0.0096 | 0.0128 | 0.0204 | 0.0289 | 0.0423 | 0.0558 | 20% |
| F–F | 2.986 | 1 | 0.0088 | 0.0132 | 0.0215 | 0.0307 | 0.0450 | 0.0594 | 12% |
| F–F | 2.986 | 1 | 0.0085 | 0.0145 | 0.0246 | 0.0353 | 0.0519 | 0.0686 | 4% |
| F–F | 2.992 | 1 | 0.0135 | 0.0255 | 0.0456 | 0.0667 | 0.0989 | 0.1313 | 16% |
| F–F | 2.999 | 1 | 0.0065 | 0.0082 | 0.0122 | 0.0168 | 0.0241 | 0.0316 | 38% |
| F–F | 3.011 | 1 | 0.0067 | 0.0085 | 0.0128 | 0.0178 | 0.0256 | 0.0335 | 24% |
| F–F | 3.016 | 1 | 0.0071 | 0.0091 | 0.0138 | 0.0192 | 0.0278 | 0.0365 | 29% |
| F–F | 3.016 | 1 | 0.0099 | 0.0134 | 0.0215 | 0.0306 | 0.0448 | 0.0591 | 20% |
| F–F | 3.022 | 1 | 0.0099 | 0.0133 | 0.0213 | 0.0303 | 0.0443 | 0.0585 | 15% |
| F–F | 3.029 | 1 | 0.0069 | 0.0088 | 0.0132 | 0.0183 | 0.0264 | 0.0347 | 22% |
| F–F | 3.039 | 1 | 0.0103 | 0.0142 | 0.0230 | 0.0329 | 0.0482 | 0.0637 | 18% |
| F–F | 3.045 | 1 | 0.0099 | 0.0133 | 0.0212 | 0.0301 | 0.0440 | 0.0581 | 12% |
| F–F | 3.059 | 1 | 0.0074 | 0.0097 | 0.0149 | 0.0208 | 0.0300 | 0.0395 | 25% |
| F–F | 3.063 | 1 | 0.0098 | 0.0133 | 0.0215 | 0.0306 | 0.0448 | 0.0592 | 13% |
| Co–F | 1.960 | 1 | 0.0026 | 0.0027 | 0.0032 | 0.0040 | 0.0053 | 0.0067 | 72% |
| Co–F | 1.970 | 1 | 0.0027 | 0.0028 | 0.0033 | 0.0041 | 0.0054 | 0.0069 | 71% |
| Co–F | 2.000 | 1 | 0.0031 | 0.0032 | 0.0039 | 0.0049 | 0.0066 | 0.0084 | 68% |
| Co–F | 2.011 | 1 | 0.0031 | 0.0033 | 0.0040 | 0.0051 | 0.0069 | 0.0088 | 69% |
| Co–F | 2.012 | 1 | 0.0032 | 0.0034 | 0.0041 | 0.0052 | 0.0071 | 0.0091 | 67% |
| Co–F | 2.013 | 1 | 0.0031 | 0.0032 | 0.0039 | 0.0050 | 0.0068 | 0.0087 | 63% |
| Co–F | 2.014 | 1 | 0.0031 | 0.0032 | 0.0040 | 0.0050 | 0.0068 | 0.0088 | 61% |
| Co–F | 2.015 | 1 | 0.0031 | 0.0033 | 0.0040 | 0.0051 | 0.0069 | 0.0089 | 68% |
| Co–F | 2.020 | 1 | 0.0032 | 0.0034 | 0.0042 | 0.0053 | 0.0073 | 0.0094 | 63% |
| Co–F | 2.023 | 1 | 0.0031 | 0.0033 | 0.0042 | 0.0053 | 0.0072 | 0.0093 | 64% |
| Co–F | 2.030 | 1 | 0.0033 | 0.0035 | 0.0044 | 0.0056 | 0.0077 | 0.0100 | 68% |
| Co–F | 2.038 | 1 | 0.0033 | 0.0035 | 0.0045 | 0.0057 | 0.0079 | 0.0102 | 64% |
| Co–F | 2.045 | 1 | 0.0032 | 0.0034 | 0.0043 | 0.0056 | 0.0077 | 0.0099 | 65% |
| Co–F | 2.047 | 1 | 0.0034 | 0.0037 | 0.0047 | 0.0061 | 0.0084 | 0.0109 | 66% |
| Co–F | 2.053 | 1 | 0.0034 | 0.0037 | 0.0047 | 0.0062 | 0.0085 | 0.0110 | 65% |
| Co–F | 2.063 | 1 | 0.0034 | 0.0037 | 0.0048 | 0.0062 | 0.0086 | 0.0111 | 63% |
| Co–F | 2.069 | 1 | 0.0034 | 0.0038 | 0.0050 | 0.0065 | 0.0091 | 0.0117 | 60% |
| Co–F | 2.089 | 1 | 0.0038 | 0.0042 | 0.0057 | 0.0076 | 0.0107 | 0.0139 | 56% |
| Mo–F | 1.867 | 1 | 0.0017 | 0.0017 | 0.0018 | 0.0020 | 0.0024 | 0.0028 | 84% |
| Mo–F | 1.895 | 1 | 0.0018 | 0.0018 | 0.0018 | 0.0020 | 0.0024 | 0.0030 | 84% |
| Mo–F | 1.916 | 1 | 0.0019 | 0.0019 | 0.0020 | 0.0023 | 0.0028 | 0.0035 | 83% |
| Mo–F | 1.919 | 1 | 0.0019 | 0.0019 | 0.0020 | 0.0022 | 0.0027 | 0.0033 | 85% |
| Mo–F | 1.922 | 1 | 0.0019 | 0.0019 | 0.0020 | 0.0022 | 0.0027 | 0.0033 | 85% |
| Mo–F | 1.931 | 1 | 0.0019 | 0.0020 | 0.0021 | 0.0023 | 0.0029 | 0.0035 | 84% |
| Mo–F | 1.933 | 1 | 0.0019 | 0.0019 | 0.0020 | 0.0023 | 0.0028 | 0.0034 | 82% |
| Mo–F | 1.934 | 1 | 0.0019 | 0.0020 | 0.0021 | 0.0023 | 0.0029 | 0.0036 | 84% |
| Mo–F | 1.937 | 1 | 0.0019 | 0.0020 | 0.0021 | 0.0023 | 0.0029 | 0.0036 | 82% |
| Mo–F | 1.943 | 1 | 0.0020 | 0.0020 | 0.0022 | 0.0025 | 0.0031 | 0.0038 | 79% |
| Mo–F | 1.954 | 1 | 0.0021 | 0.0021 | 0.0023 | 0.0026 | 0.0033 | 0.0041 | 75% |
| Mo–F | 1.956 | 1 | 0.0018 | 0.0019 | 0.0020 | 0.0022 | 0.0028 | 0.0034 | 82% |
| Mo–F | 1.958 | 1 | 0.0021 | 0.0021 | 0.0023 | 0.0026 | 0.0033 | 0.0041 | 76% |
| Mo–F | 1.965 | 1 | 0.0021 | 0.0021 | 0.0023 | 0.0027 | 0.0034 | 0.0042 | 78% |
| Mo–F | 1.979 | 1 | 0.0020 | 0.0020 | 0.0022 | 0.0024 | 0.0031 | 0.0038 | 82% |
| Mo–F | 1.988 | 1 | 0.0020 | 0.0021 | 0.0022 | 0.0025 | 0.0031 | 0.0039 | 82% |
| Mo–F | 1.989 | 1 | 0.0021 | 0.0022 | 0.0023 | 0.0027 | 0.0034 | 0.0042 | 80% |
| Mo–F | 1.990 | 1 | 0.0021 | 0.0022 | 0.0023 | 0.0027 | 0.0034 | 0.0042 | 80% |
| Mo–F | 1.992 | 1 | 0.0020 | 0.0020 | 0.0022 | 0.0025 | 0.0031 | 0.0039 | 80% |
| Mo–F | 2.007 | 1 | 0.0021 | 0.0021 | 0.0023 | 0.0027 | 0.0035 | 0.0043 | 80% |
| Mo–F | 2.014 | 1 | 0.0023 | 0.0024 | 0.0027 | 0.0032 | 0.0042 | 0.0053 | 75% |
| Mo–F | 2.017 | 1 | 0.0023 | 0.0024 | 0.0027 | 0.0033 | 0.0043 | 0.0054 | 74% |
| Mo–F | 2.027 | 1 | 0.0022 | 0.0023 | 0.0025 | 0.0029 | 0.0038 | 0.0047 | 78% |
| Mo–F | 2.028 | 1 | 0.0022 | 0.0023 | 0.0025 | 0.0030 | 0.0039 | 0.0048 | 80% |
| Mo–F | 2.030 | 1 | 0.0024 | 0.0025 | 0.0028 | 0.0034 | 0.0045 | 0.0057 | 70% |
| Mo–F | 2.037 | 1 | 0.0022 | 0.0023 | 0.0025 | 0.0030 | 0.0038 | 0.0048 | 80% |
| Mo–F | 2.039 | 1 | 0.0026 | 0.0028 | 0.0034 | 0.0042 | 0.0057 | 0.0072 | 68% |
| Mo–F | 2.043 | 1 | 0.0024 | 0.0024 | 0.0028 | 0.0033 | 0.0044 | 0.0055 | 75% |
| Mo–F | 2.047 | 1 | 0.0025 | 0.0026 | 0.0030 | 0.0037 | 0.0049 | 0.0062 | 66% |
| Mo–F | 2.052 | 1 | 0.0024 | 0.0025 | 0.0029 | 0.0035 | 0.0046 | 0.0059 | 74% |
| Mo–F | 2.066 | 1 | 0.0026 | 0.0027 | 0.0032 | 0.0039 | 0.0052 | 0.0066 | 69% |
| Mo–F | 2.067 | 1 | 0.0027 | 0.0029 | 0.0035 | 0.0044 | 0.0059 | 0.0076 | 68% |
| Mo–F | 2.067 | 1 | 0.0027 | 0.0028 | 0.0033 | 0.0041 | 0.0055 | 0.0070 | 63% |

Where a shell is narrow, a measurement sees its thermal σ² and the static variance of its lengths added together. By kind, and split at any gap of over 0.2 Å, these are:

| Pair | Contacts in the primitive cell | Mean length (Å) | Static variance (Å²) | Thermal σ² at 20 K (Å²) | At 300 K | Range of lengths (Å) | Range of σ² at 300 K |
| --- | --- | --- | --- | --- | --- | --- | --- |
| F–F | 111 | 2.745 | 0.0367 | 0.0066 | 0.0169 | 2.332 to 3.063 | 0.0057 to 0.0667 |
| Co–F | 18 | 2.026 | 0.0010 | 0.0032 | 0.0055 | 1.960 to 2.089 | 0.0040 to 0.0076 |
| Mo–F | 33 | 1.985 | 0.0029 | 0.0022 | 0.0028 | 1.867 to 2.067 | 0.0020 to 0.0044 |

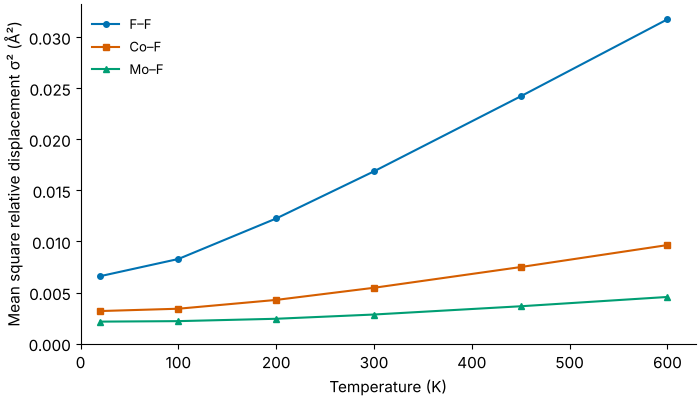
The mean σ² of each kind of near contact in S73. A stiff bond has a small value that rises slowly.

#### Pair distribution

Every pair within 13.5 Å adds a Gaussian of variance σ² at its distance. With ρᵢⱼ(r) the pairs of two elements per Å and per atom, each counted from both of its atoms, ρ the atoms per Å³ and w an element's weight, G(r) = Σ wᵢ·wⱼ·ρᵢⱼ(r)/(⟨w⟩²·r) − 4πr·ρ. Here ρ = 1/12.775. For X-rays w is taken as the atomic number, and for neutrons it is the natural element's scattering length in pymatgen's table. At 300 K, in 1/Å²:

| r (Å) | X-rays | neutrons |
| --- | --- | --- |
| 1.20 | −1.18 | −1.18 |
| 1.30 | −1.28 | −1.28 |
| 1.40 | −1.38 | −1.38 |
| 1.50 | −1.48 | −1.48 |
| 1.60 | −1.57 | −1.57 |
| 1.70 | −1.67 | −1.67 |
| 1.80 | −1.42 | −1.51 |
| 1.90 | 3.99 | 2.44 |
| 2.00 | 8.11 | 5.06 |
| 2.10 | 2.08 | 0.66 |
| 2.20 | −1.70 | −1.74 |
| 2.30 | −1.87 | −1.10 |
| 2.40 | −1.66 | −0.22 |
| 2.50 | −1.68 | −0.07 |
| 2.60 | −1.48 | 0.72 |
| 2.70 | −1.24 | 1.63 |
| 2.80 | −1.30 | 1.59 |
| 2.90 | −1.55 | 0.89 |
| 3.00 | −1.81 | 0.10 |
| 3.10 | −2.07 | −0.59 |
| 3.20 | −2.30 | −1.18 |
| 3.30 | −2.43 | −1.63 |
| 3.40 | −2.41 | −1.89 |
| 3.50 | −2.23 | −1.90 |
| 3.60 | −1.58 | −1.52 |
| 3.70 | 1.81 | −0.35 |
| 3.80 | 8.59 | 1.43 |
| 3.90 | 6.30 | 1.36 |
| 4.00 | 1.42 | 0.60 |
| 4.10 | 0.55 | 0.20 |
| 4.20 | −0.35 | −0.31 |
| 4.30 | −0.76 | −0.43 |
| 4.40 | −0.53 | −0.10 |
| 4.50 | −0.16 | 0.37 |
| 4.60 | −0.18 | 0.59 |
| 4.70 | −0.49 | 0.52 |
| 4.80 | −0.44 | 0.42 |
| 4.90 | −0.02 | 0.34 |
| 5.00 | 0.36 | 0.34 |
| 5.10 | 1.10 | 0.57 |
| 5.20 | 0.84 | 0.58 |
| 5.30 | −0.45 | 0.19 |
| 5.40 | −0.77 | −0.06 |
| 5.50 | 0.34 | 0.18 |
| 5.60 | 2.24 | 0.94 |
| 5.70 | 3.34 | 1.65 |
| 5.80 | 2.39 | 1.15 |
| 5.90 | 0.34 | −0.27 |
| 6.00 | −0.93 | −1.20 |
| 6.10 | −1.39 | −1.42 |
| 6.20 | −1.39 | −1.31 |
| 6.30 | −1.37 | −1.11 |
| 6.40 | −1.43 | −0.86 |
| 6.50 | −1.45 | −0.58 |
| 6.60 | −1.30 | −0.38 |
| 6.70 | −1.18 | −0.25 |
| 6.80 | −1.12 | −0.17 |
| 6.90 | −1.09 | −0.31 |
| 7.00 | −1.40 | −0.58 |
| 7.10 | −1.78 | −0.69 |
| 7.20 | −1.84 | −0.56 |
| 7.30 | −1.74 | −0.30 |
| 7.40 | −0.79 | 0.35 |
| 7.50 | 2.24 | 1.72 |
| 7.60 | 4.48 | 2.63 |
| 7.70 | 1.80 | 1.56 |
| 7.80 | −0.99 | 0.10 |
| 7.90 | −1.45 | −0.53 |
| 8.00 | −0.89 | −0.56 |

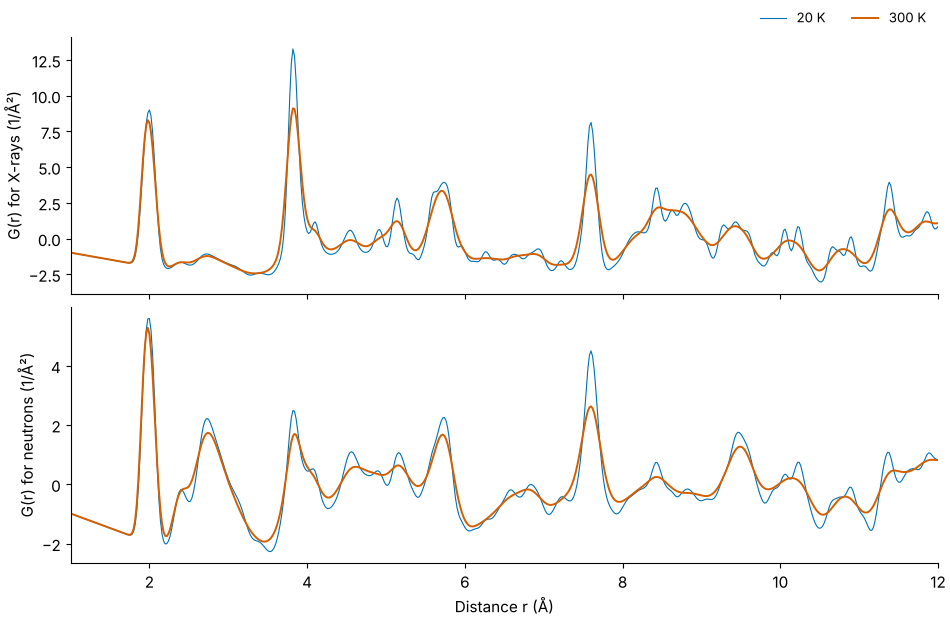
The reduced pair distribution function of S73 at 20 and 300 K, weighted for X-rays and for neutrons. The peaks' widths come from harmonic vibration alone, with no instrument's blur.

#### Kinetic energies and isotopes

An atom's kinetic energy K is half of its share of every mode's energy, and its mean force constant is its mass times its mean square angular frequency. K exceeds the classical 3kT/2 by an amount that, when hot, goes as the force constant over the mass, so among one element's sites the stiffest draws the heavy isotopes most. Modes too soft to count elsewhere are given their classical energy here. For a nominal isotope one unit heavier than the element's mean mass m, whether or not it has one, ln β = (K/kT − 3/2)/(m + 1), to first order in the mass. For the first site below at 300 K that is (47.864/25.852 − 1.5)/(19.00 + 1) = 17.58×10⁻³. Between two phases at equilibrium the difference of their 1000 ln β is the vibrational part of the fractionation, per thousand. In the heaviest elements the nucleus's size matters more.

| Element | Atoms | Nearest neighbour (Å) | K at 20 K (meV) | K at 300 K | K at 600 K | Force constant (N/m) | 1000 ln β at 300 K | At 600 K |
| --- | --- | --- | --- | --- | --- | --- | --- | --- |
| F | 1 | 1.943 | 29.468 | 47.864 | 82.401 | 149 | 17.58 | 4.69 |
| F | 1 | 2.017 | 33.013 | 48.967 | 82.946 | 166 | 19.71 | 5.21 |
| F | 1 | 1.958 | 29.647 | 47.687 | 82.286 | 146 | 17.23 | 4.57 |
| F | 1 | 1.933 | 28.594 | 47.512 | 82.230 | 144 | 16.89 | 4.52 |
| F | 1 | 1.937 | 29.196 | 47.649 | 82.289 | 146 | 17.16 | 4.58 |
| F | 1 | 1.979 | 28.395 | 47.122 | 81.995 | 137 | 16.14 | 4.29 |
| F | 1 | 1.988 | 27.758 | 46.813 | 81.820 | 131 | 15.54 | 4.12 |
| F | 1 | 1.990 | 27.498 | 46.540 | 81.660 | 126 | 15.01 | 3.97 |
| F | 1 | 1.970 | 27.981 | 47.200 | 82.053 | 139 | 16.29 | 4.35 |
| F | 1 | 2.067 | 28.094 | 46.993 | 81.888 | 133 | 15.89 | 4.19 |
| F | 1 | 2.014 | 31.930 | 48.739 | 82.840 | 163 | 19.27 | 5.11 |
| F | 1 | 1.916 | 29.105 | 47.717 | 82.344 | 148 | 17.29 | 4.63 |
| F | 1 | 1.965 | 28.877 | 47.219 | 82.028 | 138 | 16.33 | 4.32 |
| F | 1 | 1.956 | 29.412 | 48.375 | 82.751 | 161 | 18.56 | 5.02 |
| F | 1 | 2.007 | 31.753 | 48.637 | 82.800 | 162 | 19.07 | 5.07 |
| F | 1 | 1.867 | 30.907 | 49.461 | 83.360 | 180 | 20.66 | 5.61 |
| F | 1 | 2.037 | 30.123 | 47.643 | 82.245 | 144 | 17.15 | 4.53 |
| F | 1 | 2.028 | 31.855 | 48.906 | 82.947 | 166 | 19.59 | 5.21 |
| F | 1 | 1.989 | 27.847 | 46.656 | 81.718 | 128 | 15.24 | 4.02 |
| F | 1 | 2.027 | 30.980 | 47.982 | 82.414 | 149 | 17.80 | 4.70 |
| F | 1 | 1.895 | 30.223 | 48.557 | 82.845 | 164 | 18.91 | 5.12 |
| F | 1 | 1.922 | 28.509 | 47.471 | 82.211 | 144 | 16.82 | 4.50 |
| F | 1 | 1.919 | 29.346 | 47.925 | 82.466 | 152 | 17.69 | 4.75 |
| F | 1 | 1.954 | 29.284 | 47.541 | 82.214 | 144 | 16.95 | 4.51 |
| F | 1 | 1.934 | 28.117 | 47.181 | 82.041 | 138 | 16.25 | 4.34 |
| F | 1 | 1.931 | 28.154 | 47.213 | 82.058 | 139 | 16.31 | 4.35 |
| Co | 1 | 2.013 | 19.874 | 42.628 | 79.527 | 186 | 2.48 | 0.64 |
| Co | 1 | 2.000 | 19.996 | 42.728 | 79.580 | 191 | 2.55 | 0.65 |
| Co | 1 | 1.960 | 19.995 | 42.770 | 79.607 | 193 | 2.58 | 0.66 |
| Mo | 1 | 1.867 | 25.751 | 45.923 | 81.337 | 587 | 2.85 | 0.75 |
| Mo | 1 | 1.943 | 25.849 | 45.881 | 81.305 | 582 | 2.83 | 0.75 |
| Mo | 1 | 1.916 | 25.084 | 46.162 | 81.494 | 614 | 2.95 | 0.79 |
| Mo | 1 | 1.895 | 24.831 | 45.988 | 81.404 | 600 | 2.88 | 0.77 |
| Mo | 1 | 1.954 | 25.582 | 45.784 | 81.248 | 573 | 2.80 | 0.74 |

### Limits

As a test, six supercells were drawn from the harmonic phonons' own distribution of displacements, with zero-point motion. This is the rms force that the harmonic constants miss in them, as a share of the whole, at the first of 100, 300 and 600 K where it passes 40%. A large share need not shift an element's mean frequency much.

| T (K) | All atoms of S73 | F | Co | Mo |
| --- | --- | --- | --- | --- |
| 600 | 39% | 41% | 46% | 35% |

The motion is harmonic, so the peaks are symmetric. These values have no error bar of their own. The potential has no spins, so magnetic order, its heat capacity and its coupling to the lattice are left out. For Co in S73 46% of the rms force isn't harmonic at 600 K, so that element's motion is rough from there. No separate long-range electric term is added to the phonons, so the splitting of longitudinal from transverse optical modes is missing at Γ and rough near it. The F–F shell has no clear end, as the next distance after 3.063 Å is 3.102 Å. A shell ends at the widest gap in its distances that begins within 1.35 times the shortest. For loose contacts a small change of structure can move that end far, so their counts and means can't be compared between polymorphs. The F–F contacts stop at 3.063 Å, and the next is at 3.102 Å.

## Optical properties of Co3Mo5F26 in polymorph S73

It is one ordered structure, in space group P1.

#### Set-up

The cell has 34 atoms, and these vectors in Å, which fix the axes x, y and z and all fractional coordinates: a₁ = (7.5447, 0.0419, 0.1067); a₂ = (0.9724, 7.4799, 0.0085); a₃ = (0.8533, 0.0765, 7.5135). The ground state is that of r²SCAN+rVV10 in VASP, at 600 eV on a 3×3×3 mesh, with 303 valence electrons. A Hubbard U − J of 2.5 eV on the d shell of Co and 1.3 eV on the d shell of Mo is added, as calculated in VASP for this composition (for Co chosen within the range tried to match HSE06's moment; for Mo chosen within the range tried to match half of HSE06's gap), and the structure is kept as it was relaxed, without a U and with the relaxation's own spins. The spins are in the lowest collinear order that was found for a cell of 34 atoms, with opposed sublattices.

```
       N       E                     dE             d eps       ncg     rms          rms(c)
DAV:   1     0.743203997124E+04    0.74320E+04   -0.16611E+05 16872   0.317E+03
DAV:   2     0.129050451747E+04   -0.61415E+04   -0.56653E+04 15171   0.137E+03
DAV:   3    -0.267267469280E+03   -0.15578E+04   -0.14657E+04 20217   0.713E+02
DAV:   4    -0.471297665595E+03   -0.20403E+03   -0.19438E+03 20475   0.299E+02
DAV:   5    -0.494414356407E+03   -0.23117E+02   -0.20852E+02 20433   0.769E+01
DAV:   6    -0.499674314066E+03   -0.52600E+01   -0.47581E+01 20496   0.371E+01    0.560E+01
DAV:   7    -0.354632500444E+03    0.14504E+03   -0.18639E+02 18138   0.155E+02    0.763E+01
DAV:   8    -0.326430606779E+03    0.28202E+02   -0.48607E+01 18948   0.176E+02    0.251E+01
DAV:   9    -0.326927832776E+03   -0.49723E+00   -0.52297E+01 19524   0.818E+01    0.329E+01
DAV:  10    -0.324431994590E+03    0.24958E+01   -0.16764E+01 20136   0.560E+01    0.205E+01
DAV:  11    -0.325194716457E+03   -0.76272E+00   -0.73028E+00 19911   0.369E+01    0.184E+01
DAV:  12    -0.325742463876E+03   -0.54775E+00   -0.21876E+00 19623   0.206E+01    0.125E+01
DAV:  13    -0.326478283520E+03   -0.73582E+00   -0.65699E-01 19839   0.841E+00    0.113E+01
DAV:  14    -0.328016888486E+03   -0.15386E+01   -0.21665E+00 19470   0.282E+01    0.590E+00
DAV:  15    -0.328258990666E+03   -0.24210E+00   -0.11194E+00 19992   0.140E+01    0.369E+00
DAV:  16    -0.328606126287E+03   -0.34714E+00   -0.25568E-01 18975   0.136E+01    0.202E+00
DAV:  17    -0.328645612221E+03   -0.39486E-01   -0.76377E-02 20352   0.472E+00    0.141E+00
DAV:  18    -0.328657670574E+03   -0.12058E-01   -0.34181E-02 19614   0.409E+00    0.750E-01
DAV:  19    -0.328667547325E+03   -0.98768E-02   -0.16928E-02 19902   0.260E+00    0.505E-01
DAV:  20    -0.328673319289E+03   -0.57720E-02   -0.51152E-03 19749   0.145E+00    0.429E-01
DAV:  21    -0.328678681430E+03   -0.53621E-02   -0.22760E-03 18822   0.139E+00    0.369E-01
DAV:  22    -0.328687931014E+03   -0.92496E-02   -0.82486E-03 19749   0.293E+00    0.275E-01
DAV:  23    -0.328693288779E+03   -0.53578E-02   -0.73226E-03 20010   0.216E+00    0.216E-01
DAV:  24    -0.328695958312E+03   -0.26695E-02   -0.27490E-03 19776   0.130E+00    0.163E-01
DAV:  25    -0.328698053612E+03   -0.20953E-02   -0.18342E-03 17409   0.147E+00    0.130E-01
DAV:  26    -0.328698832332E+03   -0.77872E-03   -0.10507E-03 17859   0.684E-01    0.105E-01
DAV:  27    -0.328699674351E+03   -0.84202E-03   -0.47350E-04 14340   0.685E-01    0.927E-02
DAV:  28    -0.328700724825E+03   -0.10505E-02   -0.12058E-03 16194   0.102E+00    0.786E-02
DAV:  29    -0.328701324249E+03   -0.59942E-03   -0.66924E-04 13512   0.523E-01    0.663E-02
DAV:  30    -0.328701998477E+03   -0.67423E-03   -0.75731E-04 14385   0.930E-01    0.557E-02
DAV:  31    -0.328702392981E+03   -0.39450E-03   -0.67869E-04 12630   0.559E-01    0.495E-02
DAV:  32    -0.328702593305E+03   -0.20032E-03   -0.18903E-04 12063   0.254E-01    0.446E-02
DAV:  33    -0.328702832686E+03   -0.23938E-03   -0.13561E-04 10380   0.391E-01    0.418E-02
DAV:  34    -0.328703024239E+03   -0.19155E-03   -0.12558E-04 10551   0.295E-01    0.394E-02
DAV:  35    -0.328703198656E+03   -0.17442E-03   -0.10403E-04 10479   0.269E-01    0.384E-02
DAV:  36    -0.328703261137E+03   -0.62480E-04   -0.96837E-05  9984   0.101E-01    0.375E-02
DAV:  37    -0.328703350165E+03   -0.89028E-04   -0.39861E-05  7851   0.147E-01    0.382E-02
DAV:  38    -0.328703485792E+03   -0.13563E-03   -0.67704E-05  8976   0.210E-01    0.393E-02
DAV:  39    -0.328703509103E+03   -0.23310E-04   -0.37228E-05  8139   0.559E-02    0.388E-02
DAV:  40    -0.328703543250E+03   -0.34147E-04   -0.64903E-06  6150   0.640E-02    0.394E-02
DAV:  41    -0.328703566928E+03   -0.23678E-04   -0.78861E-06  6195   0.496E-02    0.396E-02
DAV:  42    -0.328703339990E+03    0.22694E-03   -0.54867E-05  8832   0.329E-01    0.392E-02
DAV:  43    -0.328703197968E+03    0.14202E-03   -0.61655E-05  8832   0.213E-01    0.400E-02
DAV:  44    -0.328702957731E+03    0.24024E-03   -0.12226E-04  9435   0.351E-01    0.398E-02
DAV:  45    -0.328702673348E+03    0.28438E-03   -0.21978E-04 10092   0.436E-01    0.412E-02
DAV:  46    -0.328702996983E+03   -0.32364E-03   -0.21126E-04 10038   0.497E-01    0.409E-02
DAV:  47    -0.328702472856E+03    0.52413E-03   -0.52847E-04 12000   0.806E-01    0.433E-02
DAV:  48    -0.328702281655E+03    0.19120E-03   -0.40947E-04 12756   0.416E-01    0.464E-02
DAV:  49    -0.328702210134E+03    0.71521E-04   -0.12043E-04 10407   0.198E-01    0.452E-02
DAV:  50    -0.328702504092E+03   -0.29396E-03   -0.26008E-04 10425   0.573E-01    0.445E-02
DAV:  51    -0.328702467636E+03    0.36455E-04   -0.32075E-05  8319   0.111E-01    0.419E-02
DAV:  52    -0.328702358857E+03    0.10878E-03   -0.52922E-05  8661   0.245E-01    0.381E-02
DAV:  53    -0.328702393037E+03   -0.34180E-04   -0.33984E-05  8031   0.169E-01    0.393E-02
DAV:  54    -0.328702366014E+03    0.27023E-04   -0.85039E-05  9246   0.274E-01    0.392E-02
DAV:  55    -0.328702213790E+03    0.15222E-03   -0.36956E-04 11100   0.580E-01    0.349E-02
DAV:  56    -0.328702080595E+03    0.13320E-03   -0.51745E-04 13332   0.549E-01    0.319E-02
DAV:  57    -0.328702192526E+03   -0.11193E-03   -0.13172E-04 10227   0.225E-01    0.287E-02
DAV:  58    -0.328702144355E+03    0.48171E-04   -0.87464E-04 12855   0.965E-01    0.320E-02
DAV:  59    -0.328702202169E+03   -0.57814E-04   -0.59244E-04 12837   0.581E-01    0.295E-02
DAV:  60    -0.328702247317E+03   -0.45148E-04   -0.14155E-04 10668   0.580E-02    0.260E-02
DAV:  61    -0.328702239235E+03    0.80821E-05   -0.88598E-06  6672   0.762E-02
   1 F= -.32870224E+03 E0= -.32870224E+03  d E =-.535824E-18  mag=    -1.0001
```

Its density was then held while many empty bands were found on other meshes. ε₂ is the sum of the squared dipoles of all the vertical transitions at each energy, broadened by Gaussians of 0.1 eV, since tetrahedra need too much memory in so large a cell. This treats electrons and holes as independent, so it has no excitons, no local fields and no transitions that need a phonon. These are the optical run's main settings.

```
ENCUT = 600
NBANDS = 282
ISMEAR = 0
SIGMA = 0.1
ISPIN = 2
LDAU = True
LDAUL = -1 2 2
LDAUU = 0.0 2.5 1.3
METAGGA = R2SCAN
LUSE_VDW = True
BPARAM = 11.95
CPARAM = 0.0093
ICHARG = 11
LOPTICS = True
OMEGAMAX = 120
NEDOS = 12001
CSHIFT = 1e-06
```

#### Convergence

On the 2×2×2 mesh VASP's real part begins with the static tensor:

```
  frequency dependent      REAL DIELECTRIC FUNCTION (independent particle, no local field effects) density-density
     E(ev)        X           Y           Z
    0.000000    3.001817    2.943709    2.822884
```

On the 3×3×3 mesh VASP's real part begins with the static tensor:

```
  frequency dependent      REAL DIELECTRIC FUNCTION (independent particle, no local field effects) density-density
     E(ev)        X           Y           Z
    0.000000    3.016202    2.972226    2.848651
```

| Mesh | Distinct points | Bands | Complete to (eV) | Least direct gap (eV) | ε₁(0) along x | Along y | Along z | Mean |
| --- | --- | --- | --- | --- | --- | --- | --- | --- |
| 2×2×2 | 8 | 285 | 26.16 | 0.995 | 3.002 | 2.943 | 2.823 | 2.923 |
| 3×3×3 | 14 | 300 | 27.88 | 0.998 | 3.016 | 2.972 | 2.848 | 2.945 |

A run is complete up to its top band's lowest level, measured from the valence top. VASP rounds the number of bands up to suit its processors, so two meshes can have unlike numbers. The finer mesh is the one used from here on. As a check, the static limit was also summed directly from the dipoles at the mesh's points, as ε = 1 + (8π e²/V) Σ w r²/ΔE, where r² is the squared dipole as a mean over x, y and z, with e² = 14.400 eV Å, V = 423.03 Å³ and w each point's weight with its spins. That gives 2.945, against 2.946 from VASP. Up to 24 eV, where both runs are complete, this sum is 2.752 on the coarser mesh and 2.750 on the finer. The table shows how this sum and the oscillator strengths build up with the transitions' energy.

| Up to (eV) | ε₁(0) so far | Electrons' worth of strength |
| --- | --- | --- |
| 1 | 1.001 | 0.00 |
| 2 | 1.057 | 0.04 |
| 3 | 1.158 | 0.23 |
| 4 | 1.214 | 0.43 |
| 5 | 1.283 | 0.88 |
| 6 | 1.398 | 1.95 |
| 7 | 1.544 | 3.87 |
| 8 | 1.743 | 7.30 |
| 10 | 2.089 | 15.99 |
| 12 | 2.303 | 23.76 |
| 14 | 2.392 | 28.28 |
| 16 | 2.475 | 34.04 |
| 18 | 2.555 | 41.13 |
| 20 | 2.625 | 48.92 |
| 22 | 2.691 | 57.76 |
| 24 | 2.750 | 67.36 |
| 26 | 2.800 | 77.04 |
| 28 | 2.843 | 86.62 |
| 30 | 2.872 | 93.99 |
| all | 2.945 | 129.73 |

A complete set of bands would give about the cell's 303 electrons, so 173 are missing, all in transitions above 27.88 eV. One electron's strength at the energy ΔE adds (4π e² ħ²/mV)/ΔE² = 3.26 eV²/ΔE² to the static permittivity. So the permittivity here is too low, by at most 173 × 3.26/27.88² = 0.73, and by less as far as those transitions lie higher.

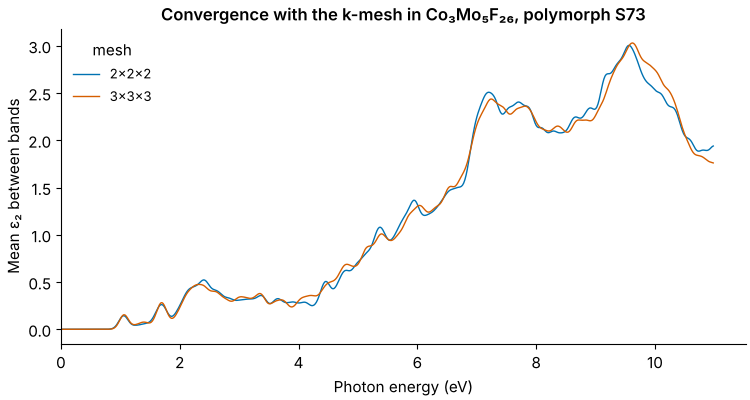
The mean ε₂ of transitions between bands on each k-mesh, as calculated, with no shift and no further smoothing.

#### The gap

The band edges were sought on the finer mesh and in a further run at the held density, at Γ and at the points where the band edges lay without a U. These are VASP's levels in eV round the gap, where the edges and the least direct gap lie.

```
 spin component 2
 k-point     1 :       0.0000    0.3333    0.0000
  band No.  band energies     occupation
    151       2.6230      1.00000
    152       2.6805      1.00000
    153       3.6784      0.00000
    154       4.0126      0.00000
```

So r²SCAN+rVV10+U has the valence top at (0, 0.333, 0), spin 2 and the conduction bottom at (0, 0.333, 0), spin 2, and its gap is 3.6784 − 2.6805 = 0.998 eV. The least direct gap is 0.998 eV, at (0, 0.333, 0), spin 2.

A semilocal functional tends to make gaps too narrow, so the levels were calculated again in the hybrid HSE06, with no U. A gap needs fewer k-points than a spectrum does. It was run at 500 eV on a 2×2×2 mesh, with the points where the band edges lay without a U added at no weight where the mesh lacks them. r²SCAN+U was run first with the same settings and no rVV10, to give the starting orbitals and a gap to compare with.

```
 spin component 1
 k-point     1 :       0.0000    0.0000    0.0000
  band No.  band energies     occupation
    150       0.5827      1.00000
    151       0.7741      1.00000
    152       4.7221      0.00000
    153       4.9460      0.00000
 k-point     2 :       0.5000    0.0000    0.0000
  band No.  band energies     occupation
    150       0.6099      1.00000
    151       0.8316      1.00000
    152       4.7181      0.00000
    153       4.8895      0.00000
 k-point     3 :       0.0000    0.5000    0.0000
  band No.  band energies     occupation
    150       0.6015      1.00000
    151       0.7718      1.00000
    152       4.7125      0.00000
    153       4.9526      0.00000
 k-point     4 :       0.5000    0.5000    0.0000
  band No.  band energies     occupation
    150       0.6814      1.00000
    151       0.8739      1.00000
    152       4.6918      0.00000
    153       4.8514      0.00000
 k-point     5 :       0.0000    0.0000    0.5000
  band No.  band energies     occupation
    150       0.6733      1.00000
    151       0.7831      1.00000
    152       4.7356      0.00000
    153       4.9772      0.00000
 k-point     6 :       0.5000    0.0000    0.5000
  band No.  band energies     occupation
    150       0.7099      1.00000
    151       0.9594      1.00000
    152       4.7238      0.00000
    153       4.9334      0.00000
 k-point     7 :       0.0000    0.5000    0.5000
  band No.  band energies     occupation
    150       0.6941      1.00000
    151       0.7791      1.00000
    152       4.7237      0.00000
    153       4.9364      0.00000
 k-point     8 :       0.5000    0.5000    0.5000
  band No.  band energies     occupation
    150       0.7347      1.00000
    151       0.9657      1.00000
    152       4.6948      0.00000
    153       4.8589      0.00000
 k-point     9 :       0.3333   -0.3333    0.3333
  band No.  band energies     occupation
    150       0.6817      1.00000
    151       0.8866      1.00000
    152       4.7060      0.00000
    153       4.9146      0.00000
 spin component 2
 k-point     1 :       0.0000    0.0000    0.0000
  band No.  band energies     occupation
    151       2.6273      1.00000
    152       2.6816      1.00000
    153       3.6880      0.00000
    154       4.0180      0.00000
 k-point     2 :       0.5000    0.0000    0.0000
  band No.  band energies     occupation
    151       2.6149      1.00000
    152       2.6365      1.00000
    153       3.7078      0.00000
    154       4.0131      0.00000
 k-point     3 :       0.0000    0.5000    0.0000
  band No.  band energies     occupation
    151       2.6198      1.00000
    152       2.6880      1.00000
    153       3.6818      0.00000
    154       4.0183      0.00000
 k-point     4 :       0.5000    0.5000    0.0000
  band No.  band energies     occupation
    151       2.6020      1.00000
    152       2.6224      1.00000
    153       3.7022      0.00000
    154       4.0166      0.00000
 k-point     5 :       0.0000    0.0000    0.5000
  band No.  band energies     occupation
    151       2.6042      1.00000
    152       2.6562      1.00000
    153       3.6892      0.00000
    154       4.0534      0.00000
 k-point     6 :       0.5000    0.0000    0.5000
  band No.  band energies     occupation
    151       2.5977      1.00000
    152       2.6157      1.00000
    153       3.7077      0.00000
    154       4.0516      0.00000
 k-point     7 :       0.0000    0.5000    0.5000
  band No.  band energies     occupation
    151       2.6099      1.00000
    152       2.6724      1.00000
    153       3.6826      0.00000
    154       4.0484      0.00000
 k-point     8 :       0.5000    0.5000    0.5000
  band No.  band energies     occupation
    151       2.5957      1.00000
    152       2.6196      1.00000
    153       3.7018      0.00000
    154       4.0478      0.00000
 k-point     9 :       0.3333   -0.3333    0.3333
  band No.  band energies     occupation
    151       2.6143      1.00000
    152       2.6399      1.00000
    153       3.6977      0.00000
    154       4.0393      0.00000
```

Its gap is 3.6818 − 2.6880 = 0.994 eV, and its least direct gap among these few points 0.994 eV. The hybrid then took these settings and cycles.

```
ENCUT = 500
NBANDS = 180
ISPIN = 2
GGA = PE
LHFCALC = True
HFSCREEN = 0.20787
PRECFOCK = Fast
```

```
       N       E                     dE             d eps       ncg     rms          rms(c)
DAV:   1    -0.264934204513E+03   -0.26493E+03   -0.39578E+00 10760   0.164E+01    0.192E+00
DAV:   2    -0.264981855454E+03   -0.47651E-01   -0.29435E-01 12520   0.468E+00    0.107E+00
DAV:   3    -0.264977977058E+03    0.38784E-02   -0.17821E-02 11740   0.178E+00    0.812E-01
DAV:   4    -0.264976527418E+03    0.14496E-02   -0.46504E-03  7860   0.876E-01    0.619E-01
DAV:   5    -0.264976107065E+03    0.42035E-03   -0.36388E-03  6160   0.561E-01    0.471E-01
DAV:   6    -0.264976032022E+03    0.75043E-04   -0.22633E-03  5460   0.461E-01    0.373E-01
DAV:   7    -0.264976067448E+03   -0.35426E-04   -0.15569E-03  4700   0.415E-01
   1 F= -.26497607E+03 E0= -.26497607E+03  d E =-.251948E-49  mag=    -1.0000
```

These are its levels at every point that was run.

```
 spin component 1
 k-point     1 :       0.0000    0.0000    0.0000
  band No.  band energies     occupation
    150      -0.3558      1.00000
    151      -0.1487      1.00000
    152       4.9332      0.00000
    153       5.0489      0.00000
 k-point     2 :       0.5000    0.0000    0.0000
  band No.  band energies     occupation
    150      -0.2357      1.00000
    151      -0.0659      1.00000
    152       4.9230      0.00000
    153       5.0032      0.00000
 k-point     3 :       0.0000    0.5000    0.0000
  band No.  band energies     occupation
    150      -0.2772      1.00000
    151      -0.1535      1.00000
    152       4.9241      0.00000
    153       5.0628      0.00000
 k-point     4 :       0.5000    0.5000    0.0000
  band No.  band energies     occupation
    150      -0.1429      1.00000
    151      -0.0165      1.00000
    152       4.9018      0.00000
    153       4.9765      0.00000
 k-point     5 :       0.0000    0.0000    0.5000
  band No.  band energies     occupation
    150      -0.2867      1.00000
    151      -0.1079      1.00000
    152       4.9508      0.00000
    153       5.0841      0.00000
 k-point     6 :       0.5000    0.0000    0.5000
  band No.  band energies     occupation
    150      -0.1927      1.00000
    151       0.0837      1.00000
    152       4.9385      0.00000
    153       5.0421      0.00000
 k-point     7 :       0.0000    0.5000    0.5000
  band No.  band energies     occupation
    150      -0.2392      1.00000
    151      -0.1124      1.00000
    152       4.9391      0.00000
    153       5.0445      0.00000
 k-point     8 :       0.5000    0.5000    0.5000
  band No.  band energies     occupation
    150      -0.1312      1.00000
    151       0.0896      1.00000
    152       4.9085      0.00000
    153       4.9790      0.00000
 k-point     9 :       0.3333   -0.3333    0.3333
  band No.  band energies     occupation
    150      -0.1942      1.00000
    151      -0.0009      1.00000
    152       4.9195      0.00000
    153       5.0318      0.00000
 spin component 2
 k-point     1 :       0.0000    0.0000    0.0000
  band No.  band energies     occupation
    151       1.9209      1.00000
    152       1.9564      1.00000
    153       3.9806      0.00000
    154       4.3567      0.00000
 k-point     2 :       0.5000    0.0000    0.0000
  band No.  band energies     occupation
    151       1.8978      1.00000
    152       1.9310      1.00000
    153       4.0116      0.00000
    154       4.3534      0.00000
 k-point     3 :       0.0000    0.5000    0.0000
  band No.  band energies     occupation
    151       1.9064      1.00000
    152       1.9685      1.00000
    153       3.9869      0.00000
    154       4.3610      0.00000
 k-point     4 :       0.5000    0.5000    0.0000
  band No.  band energies     occupation
    151       1.8965      1.00000
    152       1.9145      1.00000
    153       4.0161      0.00000
    154       4.3611      0.00000
 k-point     5 :       0.0000    0.0000    0.5000
  band No.  band energies     occupation
    151       1.8994      1.00000
    152       1.9351      1.00000
    153       3.9824      0.00000
    154       4.3989      0.00000
 k-point     6 :       0.5000    0.0000    0.5000
  band No.  band energies     occupation
    151       1.8879      1.00000
    152       1.9147      1.00000
    153       4.0114      0.00000
    154       4.3983      0.00000
 k-point     7 :       0.0000    0.5000    0.5000
  band No.  band energies     occupation
    151       1.8988      1.00000
    152       1.9567      1.00000
    153       3.9880      0.00000
    154       4.3956      0.00000
 k-point     8 :       0.5000    0.5000    0.5000
  band No.  band energies     occupation
    151       1.8932      1.00000
    152       1.9168      1.00000
    153       4.0153      0.00000
    154       4.3966      0.00000
 k-point     9 :       0.3333   -0.3333    0.3333
  band No.  band energies     occupation
    151       1.9071      1.00000
    152       1.9303      1.00000
    153       4.0069      0.00000
    154       4.3856      0.00000
```

The valence top lies at (0, 0.5, 0) in spin 2 and the conduction bottom at Γ in spin 2, so the gap is 3.9806 − 1.9685 = 2.012 eV. Among these points the least direct gap is 2.018 eV, at (0, 0.5, 0). At the same settings the hybrid thus changes the gap by +1.018 eV. Those settings, with no rVV10, a lower cutoff and fewer points, take the gap from r²SCAN+rVV10+U's 0.998 to 0.994 eV, which no error bar here covers. Against the gap of the spectrum's own bands, HSE06's lies 2.0121 − 0.9979 = 1.0142 eV higher. Moving all their empty levels up by that puts their least direct gap at 0.998 + 1.014 = 2.01 eV.

HSE06's gap in this composition was used in choosing U, so the two gaps aren't independent.

These are the gaps within each spin, from the levels of those two runs.

| Spin | r²SCAN+U (eV) | HSE06 (eV) | Change |
| --- | --- | --- | --- |
| 1 | 3.726 | 4.812 | +1.086 |
| 2 | 0.994 | 2.012 | +1.018 |

For an error bar both were run again on a 1×1×1 mesh. First r²SCAN+U, then HSE06:

```
 spin component 2
 k-point     1 :       0.0000    0.0000    0.0000
  band No.  band energies     occupation
    151       2.6455      1.00000
    152       2.7056      1.00000
    153       3.7426      0.00000
    154       4.0608      0.00000
```

```
 spin component 2
 k-point     2 :       0.3333   -0.3333    0.3333
  band No.  band energies     occupation
    151       2.0119      1.00000
    152       2.0347      1.00000
    153       4.0565      0.00000
    154       4.4301      0.00000
 spin component 2
 k-point     1 :       0.0000    0.0000    0.0000
  band No.  band energies     occupation
    151       1.9356      1.00000
    152       1.9746      1.00000
    153       4.0523      0.00000
    154       4.4242      0.00000
```

Here the gaps are 3.7426 − 2.7056 = 1.037 eV and 4.0523 − 2.0347 = 2.018 eV, so the hybrid's change is +0.981 eV. HSE06's gaps on the two meshes differ by |2.0121 − 2.0176| = 0.0055 eV.

Heavy atoms' orbitals make up part of the band edges, so r²SCAN+U was also run with spinors and spin–orbit coupling, self-consistently on a 2×2×2 mesh with the points where the band edges lay without a U added, and with the spins along z. These are the edges without the coupling, and then with it, where each level holds one electron.

```
 spin component 2
 k-point     3 :       0.0000    0.5000    0.0000
  band No.  band energies     occupation
    151       2.6191      1.00000
    152       2.6891      1.00000
    153       3.6819      0.00000
    154       4.0189      0.00000
```

```
 k-point     3 :       0.0000    0.5000    0.0000
  band No.  band energies     occupation
    300       2.3615      1.00000
    301       2.4673      1.00000
    302       2.6226      1.00000
    303       2.7022      1.00000
    304       3.6577      0.00000
    305       4.0240      0.00000
    306       4.2822      0.00000
    307       4.7213      0.00000
```

The gap goes from 3.6819 − 2.6891 = 0.993 eV to 3.6577 − 2.7022 = 0.956 eV, a change of -0.037 eV. Added to HSE06's gap, that gives 1.97 eV. The spectrum below leaves the coupling out.

#### Which transitions are allowed

A transition's oscillator strength along an axis is f = ΔE |r|² / (ħ²/2m), with r the dipole between its two states, read from VASP's file WAVEDER. It is added up over degenerate levels, for one spin. ħ²/2m is 3.810 eV Å². Here and below, physical constants are CODATA's. V1 is the highest filled band and C1 the lowest empty one. Here a transition counts as allowed if f reaches 0.05 along some axis, as forbidden if it stays under 0.001, and as weak in between. These are the lowest at the points of the further run, among those from at most the 11 highest filled bands to at most the 7 lowest empty ones, with r²SCAN+rVV10+U's own energies.

At (0, 0.333, 0):

| ΔE (eV) | Spin | From | To | r² along x, y, z (Å²) | f along x | f along y | f along z | Kind |
| --- | --- | --- | --- | --- | --- | --- | --- | --- |
| 0.998 | 2 | V1 (Mo d 61%, F p 23% and Co d 14%) | C1 (Mo d 76% and F p 20%) | 0.0102, 0.0148, 0.0001 | 0.0027 | 0.0039 | 0.0000 | weak |
| 1.055 | 2 | V2 (Mo d 61%, F p 22% and Co d 16%) | C1 (Mo d 76% and F p 20%) | 0.0130, 0.0592, 0.0001 | 0.0036 | 0.0164 | 0.0000 | weak |
| 1.202 | 2 | V3 (Mo d 60%, F p 24% and Co d 16%) | C1 (Mo d 76% and F p 20%) | 0.0105, 0.0017, 0.0002 | 0.0033 | 0.0006 | 0.0001 | weak |
| 1.313 | 2 | V4 (Mo d 65% and F p 24%) | C1 (Mo d 76% and F p 20%) | 0.0012, 0.0026, 0.0001 | 0.0004 | 0.0009 | 0.0000 | forbidden |
| 1.332 | 2 | V1 (Mo d 61%, F p 23% and Co d 14%) | C2 (Mo d 77% and F p 19%) | 0.0005, 0.0065, 0.0000 | 0.0002 | 0.0023 | 0.0000 | weak |
| 1.381 | 2 | V5 (Mo d 54%, Co d 23% and F p 22%) | C1 (Mo d 76% and F p 20%) | 0.0019, 0.0267, 0.0013 | 0.0007 | 0.0097 | 0.0005 | weak |
| 1.390 | 2 | V2 (Mo d 61%, F p 22% and Co d 16%) | C2 (Mo d 77% and F p 19%) | 0.0003, 0.0055, 0.0001 | 0.0001 | 0.0020 | 0.0000 | weak |
| 1.476 | 2 | V6 (Mo d 57%, F p 25% and Co d 17%) | C1 (Mo d 76% and F p 20%) | 0.0003, 0.0001, 0.0018 | 0.0001 | 0.0000 | 0.0007 | forbidden |
| 1.536 | 2 | V3 (Mo d 60%, F p 24% and Co d 16%) | C2 (Mo d 77% and F p 19%) | 0.0003, 0.0003, 0.0040 | 0.0001 | 0.0001 | 0.0016 | weak |
| 1.579 | 2 | V7 (Mo d 63%, F p 22% and Co d 14%) | C1 (Mo d 76% and F p 20%) | 0.0001, 0.0039, 0.0007 | 0.0000 | 0.0016 | 0.0003 | weak |
| 1.618 | 2 | V8 (Mo d 64%, F p 23% and Co d 12%) | C1 (Mo d 76% and F p 20%) | 0.0000, 0.0031, 0.0013 | 0.0000 | 0.0013 | 0.0005 | weak |
| 1.642 | 2 | V1 (Mo d 61%, F p 23% and Co d 14%) | C3 (Mo d 81% and F p 14%) | 0.0000, 0.0002, 0.0001 | 0.0000 | 0.0001 | 0.0000 | forbidden |

At Γ:

| ΔE (eV) | Spin | From | To | r² along x, y, z (Å²) | f along x | f along y | f along z | Kind |
| --- | --- | --- | --- | --- | --- | --- | --- | --- |
| 1.008 | 2 | V1 (Mo d 60%, F p 23% and Co d 16%) | C1 (Mo d 74% and F p 20%) | 0.0007, 0.0045, 0.0001 | 0.0002 | 0.0012 | 0.0000 | weak |
| 1.056 | 2 | V2 (Mo d 61%, F p 22% and Co d 16%) | C1 (Mo d 74% and F p 20%) | 0.0025, 0.0044, 0.0000 | 0.0007 | 0.0012 | 0.0000 | weak |
| 1.179 | 2 | V3 (Mo d 58%, F p 24% and Co d 17%) | C1 (Mo d 74% and F p 20%) | 0.0074, 0.0012, 0.0002 | 0.0023 | 0.0004 | 0.0001 | weak |
| 1.304 | 2 | V4 (Mo d 64%, F p 24% and Co d 12%) | C1 (Mo d 74% and F p 20%) | 0.0005, 0.0006, 0.0000 | 0.0002 | 0.0002 | 0.0000 | forbidden |
| 1.338 | 2 | V1 (Mo d 60%, F p 23% and Co d 16%) | C2 (Mo d 75% and F p 19%) | 0.0002, 0.0000, 0.0000 | 0.0001 | 0.0000 | 0.0000 | forbidden |
| 1.384 | 2 | V5 (Mo d 62%, F p 23% and Co d 14%) | C1 (Mo d 74% and F p 20%) | 0.0040, 0.0003, 0.0000 | 0.0015 | 0.0001 | 0.0000 | weak |
| 1.386 | 2 | V2 (Mo d 61%, F p 22% and Co d 16%) | C2 (Mo d 75% and F p 19%) | 0.0005, 0.0002, 0.0000 | 0.0002 | 0.0001 | 0.0000 | forbidden |
| 1.464 | 2 | V6 (Mo d 53%, F p 23% and Co d 23%) | C1 (Mo d 74% and F p 20%) | 0.0006, 0.0010, 0.0009 | 0.0003 | 0.0004 | 0.0004 | forbidden |
| 1.509 | 2 | V3 (Mo d 58%, F p 24% and Co d 17%) | C2 (Mo d 75% and F p 19%) | 0.0003, 0.0011, 0.0001 | 0.0001 | 0.0004 | 0.0000 | forbidden |
| 1.580 | 2 | V7 (Mo d 63%, F p 22% and Co d 13%) | C1 (Mo d 74% and F p 20%) | 0.0000, 0.0003, 0.0010 | 0.0000 | 0.0001 | 0.0004 | forbidden |
| 1.634 | 2 | V4 (Mo d 64%, F p 24% and Co d 12%) | C2 (Mo d 75% and F p 19%) | 0.0000, 0.0000, 0.0001 | 0.0000 | 0.0000 | 0.0000 | forbidden |
| 1.647 | 2 | V8 (Mo d 54%, Co d 24% and F p 21%) | C1 (Mo d 74% and F p 20%) | 0.0002, 0.0002, 0.0000 | 0.0001 | 0.0001 | 0.0000 | forbidden |

At (0.333, -0.333, 0.333):

| ΔE (eV) | Spin | From | To | r² along x, y, z (Å²) | f along x | f along y | f along z | Kind |
| --- | --- | --- | --- | --- | --- | --- | --- | --- |
| 1.056 | 2 | V1 (Mo d 68% and F p 24%) | C1 (Mo d 77% and F p 20%) | 0.0183, 0.0423, 0.0002 | 0.0051 | 0.0117 | 0.0001 | weak |
| 1.080 | 2 | V2 (Mo d 68% and F p 24%) | C1 (Mo d 77% and F p 20%) | 0.0115, 0.0243, 0.0004 | 0.0033 | 0.0069 | 0.0001 | weak |
| 1.302 | 2 | V3 (Mo d 68% and F p 24%) | C1 (Mo d 77% and F p 20%) | 0.0014, 0.0024, 0.0069 | 0.0005 | 0.0008 | 0.0024 | weak |
| 1.358 | 2 | V4 (Mo d 66% and F p 24%) | C1 (Mo d 77% and F p 20%) | 0.0004, 0.0079, 0.0009 | 0.0002 | 0.0028 | 0.0003 | weak |
| 1.396 | 2 | V1 (Mo d 68% and F p 24%) | C2 (Mo d 78% and F p 19%) | 0.0007, 0.0102, 0.0001 | 0.0002 | 0.0037 | 0.0000 | weak |
| 1.420 | 2 | V2 (Mo d 68% and F p 24%) | C2 (Mo d 78% and F p 19%) | 0.0003, 0.0012, 0.0002 | 0.0001 | 0.0004 | 0.0001 | forbidden |
| 1.463 | 2 | V5 (Mo d 61%, F p 22% and Co d 16%) | C1 (Mo d 77% and F p 20%) | 0.0020, 0.0105, 0.0042 | 0.0008 | 0.0040 | 0.0016 | weak |
| 1.587 | 2 | V6 (Mo d 64%, F p 23% and Co d 12%) | C1 (Mo d 77% and F p 20%) | 0.0029, 0.0009, 0.0010 | 0.0012 | 0.0004 | 0.0004 | weak |
| 1.623 | 2 | V7 (Mo d 58%, F p 23% and Co d 18%) | C1 (Mo d 77% and F p 20%) | 0.0065, 0.0130, 0.0003 | 0.0028 | 0.0055 | 0.0001 | weak |
| 1.642 | 2 | V3 (Mo d 68% and F p 24%) | C2 (Mo d 78% and F p 19%) | 0.0000, 0.0000, 0.0004 | 0.0000 | 0.0000 | 0.0002 | forbidden |
| 1.651 | 2 | V8 (Co d 66%, Mo d 21% and F p 13%) | C1 (Mo d 77% and F p 20%) | 0.0124, 0.0925, 0.0014 | 0.0054 | 0.0401 | 0.0006 | weak |
| 1.682 | 2 | V9 (Co d 50%, Mo d 34% and F p 16%) | C1 (Mo d 77% and F p 20%) | 0.0014, 0.0314, 0.0003 | 0.0006 | 0.0139 | 0.0001 | weak |

The lowest transition, at (0, 0.333, 0), goes from Mo d 61%, F p 23% and Co d 14% to Mo d 76% and F p 20%. It is weak, with f = 0.004 along y. None of the transitions listed is allowed.

#### The spectrum

These are rows of VASP's imaginary part, every 0.1 eV and then every 0.5, on the 3×3×3 mesh, from just under the gap, before any shift.

```
  frequency dependent IMAGINARY DIELECTRIC FUNCTION (independent particle, no local field effects) density-density
     E(ev)      X         Y         Z
    0.700000    0.000002    0.000004    0.000000
    0.800000    0.000462    0.000857    0.000006
    0.900000    0.016395    0.031408    0.000228
    1.000000    0.112923    0.213262    0.001726
    1.100000    0.147250    0.253956    0.008823
    1.200000    0.058647    0.063007    0.041437
    1.300000    0.041727    0.081102    0.052042
    1.400000    0.037785    0.158674    0.030530
    1.500000    0.039873    0.128761    0.037797
    1.600000    0.080089    0.372188    0.064256
    1.700000    0.123294    0.648247    0.077249
    1.800000    0.095707    0.324373    0.057973
    1.900000    0.151658    0.171808    0.044509
    2.000000    0.427076    0.168246    0.081205
    2.100000    0.721034    0.132079    0.219669
    2.200000    0.704419    0.160424    0.458188
    2.300000    0.639808    0.330913    0.447790
    2.400000    0.608227    0.498775    0.281084
    2.500000    0.490305    0.409681    0.336319
    2.600000    0.377958    0.363945    0.461300
    2.700000    0.335358    0.398255    0.335619
    2.800000    0.328765    0.395935    0.209550
    2.900000    0.335801    0.316332    0.259466
    3.000000    0.394159    0.276141    0.352135
    3.100000    0.396994    0.261852    0.348959
    3.200000    0.405387    0.352751    0.226205
    3.300000    0.493211    0.456969    0.148344
    3.400000    0.556388    0.360962    0.144388
    3.500000    0.366123    0.255613    0.186611
    3.600000    0.360177    0.292584    0.227420
    3.700000    0.332843    0.338234    0.264149
    3.800000    0.250277    0.315245    0.266369
    3.900000    0.235178    0.279135    0.199649
    4.000000    0.225867    0.425237    0.252996
    4.100000    0.221902    0.494128    0.310342
    4.200000    0.253167    0.419074    0.404149
    4.300000    0.285868    0.347949    0.428706
    4.400000    0.418250    0.347243    0.495860
    4.500000    0.608326    0.403290    0.461910
    4.600000    0.539329    0.503312    0.505049
    4.700000    0.552671    0.686046    0.581409
    4.800000    0.647734    0.830030    0.580994
    4.900000    0.605673    0.798387    0.601561
    5.000000    0.656459    0.823063    0.591799
    5.100000    0.871870    0.998524    0.592304
    5.200000    0.862561    1.047674    0.734625
    5.300000    0.818882    1.018005    0.967130
    5.400000    0.955903    1.033498    1.042222
    5.500000    0.961214    0.984784    0.902084
    5.600000    1.019557    0.949052    0.877581
    5.700000    1.027713    1.073455    0.963964
    5.800000    1.021352    1.290558    1.100448
    5.900000    1.185506    1.354861    1.209682
    6.000000    1.433144    1.310949    1.161144
    6.100000    1.433179    1.354192    1.060403
    6.200000    1.286955    1.391438    1.032616
    6.300000    1.360426    1.403509    1.088774
    6.400000    1.547126    1.341445    1.122893
    6.500000    1.811211    1.418170    1.194496
    6.600000    1.740583    1.431776    1.353764
    6.700000    1.649659    1.370279    1.705944
    6.800000    1.792534    1.467957    1.819541
    6.900000    2.103209    1.720055    1.910224
    7.000000    2.355711    2.003470    2.133831
    7.100000    2.585784    2.066823    2.236536
    7.200000    2.845781    1.981928    2.425617
    7.300000    2.827784    1.914039    2.535776
    7.400000    2.704343    1.975707    2.427127
    7.500000    2.615990    2.037631    2.239663
    7.600000    2.527214    2.196407    2.142444
    7.700000    2.462407    2.337834    2.236109
    7.800000    2.476448    2.270693    2.333708
    7.900000    2.448097    2.251210    2.235065
    8.000000    2.230193    2.315819    2.021348
    8.100000    2.219439    2.231144    1.916110
    8.200000    2.207415    2.105245    1.986125
    8.300000    2.351008    1.996664    2.038919
    8.400000    2.488014    1.968757    1.985160
    8.500000    2.301566    1.967463    1.983516
    8.600000    2.343684    1.951121    2.108160
    8.700000    2.466508    1.974429    2.203247
    8.800000    2.415739    2.012342    2.209183
    8.900000    2.334092    2.025711    2.256155
    9.000000    2.410313    2.066950    2.303486
    9.100000    2.512559    2.189744    2.452956
    9.200000    2.629881    2.396386    2.611188
    9.300000    2.787686    2.610355    2.737974
    9.400000    2.918730    2.563991    3.004102
    9.500000    3.084165    2.541877    3.151245
    9.600000    3.310711    2.637877    3.136062
    9.700000    3.160688    2.728245    3.012590
    9.800000    2.886605    2.788995    2.860198
    9.900000    2.852150    2.875390    2.672794
   10.000000    2.757542    2.891168    2.572798
   10.100000    2.612993    2.745596    2.566089
   10.200000    2.577194    2.652510    2.426422
   10.300000    2.495277    2.571033    2.282642
   10.400000    2.290455    2.375243    2.108503
   10.500000    2.036434    2.167512    1.981208
   10.600000    1.850878    1.999535    1.896924
   10.700000    1.763002    1.947368    1.818531
   10.800000    1.782384    1.912003    1.775057
   10.900000    1.769145    1.814876    1.762712
   11.000000    1.713761    1.706015    1.834395
   11.500000    1.403375    1.665799    1.585210
   12.000000    1.058025    1.293896    1.167384
   12.500000    0.861242    0.870498    0.817725
   13.000000    0.797449    0.779935    0.773569
   13.500000    0.846100    0.863875    0.809380
   14.000000    0.874339    0.878091    0.936800
   14.500000    0.913457    0.956646    0.937988
   15.000000    0.946519    0.965170    0.996353
   15.500000    1.010884    1.095358    1.085920
   16.000000    1.011963    1.086612    1.117768
   16.500000    0.945694    1.074866    1.093339
   17.000000    1.029694    1.102541    1.107624
   17.500000    1.012388    1.101541    1.136262
   18.000000    0.975519    1.099642    1.066301
   18.500000    0.989759    1.041486    1.072307
   19.000000    1.018189    1.048714    1.074851
   19.500000    1.028007    1.056422    1.096056
   20.000000    1.031875    1.051263    1.095614
   20.500000    1.067847    1.049234    1.087111
   21.000000    1.109160    1.071355    1.053493
   21.500000    1.093672    1.116615    1.035540
   22.000000    1.071058    1.079911    1.120913
   22.500000    1.076693    1.067668    1.119758
   23.000000    1.122929    1.065103    1.065362
   23.500000    1.083020    1.033646    1.037573
```

Every transition under 30 eV was moved up by the 1.014 eV that brings the gap to HSE06's, with its dipole kept, and ε₁ was found again. That takes the mean static permittivity from 2.95 to 2.72, with principal values from 2.65 to 2.81.

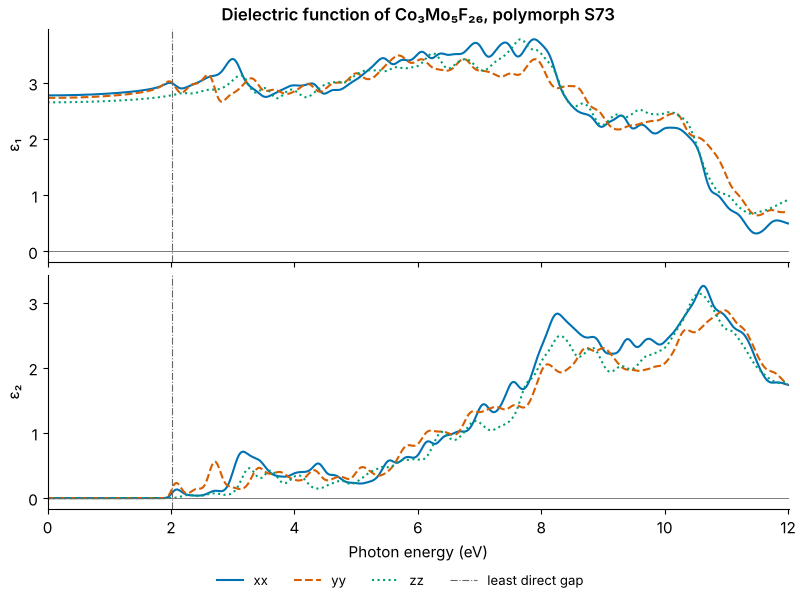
The real (top) and imaginary (bottom) diagonal parts of the dielectric tensor from independent transitions in r²SCAN+rVV10+U, moved up by 1.01 eV to HSE06's gap, smoothed by 0.05 eV.

The table gives the tensor that results, in the axes above, each value as a mean over 0.02 eV. The complex index is n + ik = √ε, the absorption coefficient is α = 4πk/λ, and the reflectance face on is |(√ε − 1)/(√ε + 1)|². In the table n, k and α are those of the mean of the tensor's diagonal, and R is the mean over its three principal polarisations.

| Energy (eV) | ε₁ xx | ε₁ yy | ε₁ zz | ε₁ xy | ε₁ xz | ε₁ yz | ε₂ xx | ε₂ yy | ε₂ zz | ε₂ xy | ε₂ xz | ε₂ yz | n | k | α (1/µm) | R (%) |
| --- | --- | --- | --- | --- | --- | --- | --- | --- | --- | --- | --- | --- | --- | --- | --- | --- |
| 0.0 | 2.78 | 2.73 | 2.65 | 0.05 | 0.00 | -0.02 | 0.00 | 0.00 | 0.00 | 0.00 | 0.00 | 0.00 | 1.650 | 0.000 | 0.00 | 6.0 |
| 0.5 | 2.79 | 2.74 | 2.66 | 0.05 | 0.00 | -0.02 | 0.00 | 0.00 | 0.00 | 0.00 | 0.00 | 0.00 | 1.652 | 0.000 | 0.00 | 6.0 |
| 1.0 | 2.81 | 2.77 | 2.68 | 0.05 | 0.00 | -0.02 | 0.00 | 0.00 | 0.00 | 0.00 | 0.00 | 0.00 | 1.659 | 0.000 | 0.00 | 6.1 |
| 1.1 | 2.82 | 2.78 | 2.68 | 0.05 | 0.00 | -0.02 | 0.00 | 0.00 | 0.00 | 0.00 | 0.00 | 0.00 | 1.661 | 0.000 | 0.00 | 6.2 |
| 1.2 | 2.83 | 2.79 | 2.69 | 0.05 | 0.00 | -0.02 | 0.00 | 0.00 | 0.00 | 0.00 | 0.00 | 0.00 | 1.664 | 0.000 | 0.00 | 6.2 |
| 1.3 | 2.84 | 2.80 | 2.70 | 0.05 | 0.00 | -0.02 | 0.00 | 0.00 | 0.00 | 0.00 | 0.00 | 0.00 | 1.667 | 0.000 | 0.00 | 6.2 |
| 1.4 | 2.85 | 2.81 | 2.70 | 0.05 | 0.00 | -0.02 | 0.00 | 0.00 | 0.00 | 0.00 | 0.00 | 0.00 | 1.670 | 0.000 | 0.00 | 6.3 |
| 1.5 | 2.86 | 2.83 | 2.71 | 0.05 | 0.00 | -0.02 | 0.00 | 0.00 | 0.00 | 0.00 | 0.00 | 0.00 | 1.674 | 0.000 | 0.00 | 6.3 |
| 1.6 | 2.88 | 2.85 | 2.72 | 0.04 | 0.00 | -0.02 | 0.00 | 0.00 | 0.00 | 0.00 | 0.00 | 0.00 | 1.678 | 0.000 | 0.00 | 6.4 |
| 1.7 | 2.90 | 2.87 | 2.73 | 0.04 | 0.00 | -0.02 | 0.00 | 0.00 | 0.00 | 0.00 | 0.00 | 0.00 | 1.684 | 0.000 | 0.00 | 6.5 |
| 1.8 | 2.93 | 2.91 | 2.74 | 0.03 | 0.00 | -0.02 | 0.00 | 0.00 | 0.00 | 0.00 | 0.00 | 0.00 | 1.691 | 0.000 | 0.00 | 6.6 |
| 1.9 | 2.97 | 2.99 | 2.76 | 0.00 | 0.01 | -0.02 | 0.00 | 0.00 | 0.00 | 0.00 | 0.00 | 0.00 | 1.705 | 0.000 | 0.00 | 6.8 |
| 2.0 | 3.02 | 3.06 | 2.78 | -0.02 | 0.01 | -0.03 | 0.00 | 0.00 | 0.00 | 0.00 | 0.00 | 0.00 | 1.718 | 0.000 | 0.00 | 7.0 |
| 2.1 | 2.92 | 2.85 | 2.80 | 0.13 | 0.00 | -0.02 | 0.16 | 0.28 | 0.01 | -0.15 | 0.01 | -0.01 | 1.692 | 0.044 | 0.93 | 6.7 |
| 2.2 | 2.90 | 2.81 | 2.83 | 0.18 | 0.01 | -0.02 | 0.07 | 0.08 | 0.04 | -0.03 | 0.00 | -0.01 | 1.687 | 0.018 | 0.41 | 6.5 |
| 2.3 | 2.95 | 2.96 | 2.81 | 0.14 | 0.01 | -0.03 | 0.04 | 0.07 | 0.05 | 0.01 | 0.00 | -0.01 | 1.705 | 0.016 | 0.38 | 6.8 |
| 2.4 | 2.99 | 2.99 | 2.82 | 0.12 | 0.01 | -0.02 | 0.04 | 0.16 | 0.03 | 0.01 | 0.00 | -0.02 | 1.712 | 0.022 | 0.54 | 6.9 |
| 2.5 | 3.04 | 3.03 | 2.85 | 0.14 | 0.01 | -0.01 | 0.04 | 0.13 | 0.03 | 0.01 | 0.01 | -0.02 | 1.725 | 0.019 | 0.49 | 7.1 |
| 2.6 | 3.11 | 3.20 | 2.88 | 0.17 | 0.01 | -0.01 | 0.07 | 0.30 | 0.06 | 0.06 | 0.01 | -0.01 | 1.751 | 0.041 | 1.08 | 7.5 |
| 2.7 | 3.13 | 2.95 | 2.88 | 0.10 | 0.00 | -0.01 | 0.12 | 0.64 | 0.08 | 0.15 | 0.01 | -0.01 | 1.730 | 0.081 | 2.21 | 7.3 |
| 2.8 | 3.16 | 2.61 | 2.89 | 0.00 | 0.01 | 0.00 | 0.10 | 0.40 | 0.06 | 0.09 | 0.01 | 0.00 | 1.700 | 0.055 | 1.55 | 6.8 |
| 2.9 | 3.33 | 2.74 | 2.95 | 0.03 | 0.01 | -0.01 | 0.13 | 0.18 | 0.04 | 0.02 | 0.01 | 0.01 | 1.734 | 0.034 | 1.01 | 7.2 |
| 3.0 | 3.46 | 2.81 | 3.04 | 0.06 | 0.00 | -0.02 | 0.39 | 0.17 | 0.07 | 0.02 | 0.01 | 0.01 | 1.764 | 0.060 | 1.81 | 7.7 |
| 3.1 | 3.30 | 2.88 | 3.15 | 0.08 | 0.02 | -0.02 | 0.70 | 0.13 | 0.19 | 0.03 | -0.03 | 0.00 | 1.767 | 0.096 | 3.03 | 7.8 |
| 3.2 | 3.02 | 3.00 | 3.11 | 0.08 | 0.09 | -0.02 | 0.71 | 0.15 | 0.42 | 0.05 | 0.02 | 0.00 | 1.750 | 0.123 | 3.97 | 7.7 |
| 3.3 | 2.92 | 3.11 | 2.87 | 0.07 | 0.03 | -0.02 | 0.64 | 0.30 | 0.48 | 0.08 | 0.10 | -0.01 | 1.727 | 0.136 | 4.56 | 7.4 |
| 3.4 | 2.85 | 3.00 | 2.81 | 0.02 | -0.03 | 0.00 | 0.61 | 0.49 | 0.30 | 0.09 | 0.07 | -0.01 | 1.704 | 0.137 | 4.73 | 7.0 |
| 3.5 | 2.74 | 2.84 | 2.93 | -0.01 | -0.02 | -0.01 | 0.52 | 0.43 | 0.32 | 0.04 | 0.03 | 0.01 | 1.689 | 0.124 | 4.41 | 6.8 |
| 3.6 | 2.77 | 2.87 | 2.85 | 0.01 | 0.00 | -0.04 | 0.39 | 0.36 | 0.45 | 0.01 | 0.04 | 0.02 | 1.687 | 0.119 | 4.34 | 6.7 |
| 3.7 | 2.83 | 2.88 | 2.70 | 0.00 | -0.02 | -0.05 | 0.34 | 0.40 | 0.36 | 0.01 | 0.05 | -0.03 | 1.678 | 0.109 | 4.07 | 6.6 |
| 3.8 | 2.88 | 2.82 | 2.77 | 0.02 | -0.03 | 0.00 | 0.33 | 0.41 | 0.22 | -0.04 | 0.05 | -0.04 | 1.682 | 0.095 | 3.65 | 6.6 |
| 3.9 | 2.94 | 2.80 | 2.88 | 0.08 | -0.06 | 0.02 | 0.33 | 0.32 | 0.24 | -0.04 | 0.03 | 0.00 | 1.697 | 0.088 | 3.47 | 6.8 |
| 4.0 | 2.96 | 2.85 | 2.88 | 0.10 | -0.02 | 0.00 | 0.39 | 0.28 | 0.34 | 0.00 | 0.00 | 0.02 | 1.705 | 0.099 | 4.00 | 6.9 |
| 4.1 | 2.95 | 2.92 | 2.78 | 0.08 | -0.01 | -0.02 | 0.40 | 0.26 | 0.36 | 0.01 | 0.03 | 0.02 | 1.701 | 0.100 | 4.15 | 6.9 |
| 4.2 | 2.97 | 3.00 | 2.73 | 0.09 | -0.04 | -0.03 | 0.40 | 0.33 | 0.25 | 0.01 | 0.03 | 0.01 | 1.705 | 0.096 | 4.08 | 6.9 |
| 4.3 | 3.01 | 2.94 | 2.81 | 0.11 | -0.04 | -0.04 | 0.47 | 0.45 | 0.15 | 0.04 | 0.01 | -0.01 | 1.712 | 0.104 | 4.54 | 7.1 |
| 4.4 | 2.87 | 2.82 | 2.90 | 0.08 | -0.03 | -0.02 | 0.57 | 0.38 | 0.14 | 0.06 | 0.00 | -0.01 | 1.696 | 0.108 | 4.80 | 6.9 |
| 4.5 | 2.79 | 2.89 | 2.98 | 0.08 | -0.02 | -0.02 | 0.39 | 0.26 | 0.18 | 0.04 | 0.01 | 0.00 | 1.701 | 0.081 | 3.71 | 6.8 |
| 4.6 | 2.88 | 2.99 | 3.00 | 0.09 | -0.02 | -0.02 | 0.35 | 0.29 | 0.23 | 0.05 | 0.01 | -0.01 | 1.722 | 0.084 | 3.92 | 7.1 |
| 4.7 | 2.87 | 3.01 | 3.03 | 0.07 | -0.01 | -0.02 | 0.34 | 0.33 | 0.26 | 0.07 | 0.01 | 0.00 | 1.726 | 0.090 | 4.29 | 7.2 |
| 4.8 | 2.90 | 3.00 | 3.00 | 0.06 | -0.02 | -0.02 | 0.26 | 0.32 | 0.27 | 0.05 | 0.02 | 0.00 | 1.724 | 0.083 | 4.02 | 7.2 |
| 4.9 | 3.00 | 3.09 | 3.05 | 0.09 | -0.01 | -0.03 | 0.23 | 0.27 | 0.20 | 0.05 | 0.01 | 0.00 | 1.747 | 0.068 | 3.36 | 7.4 |
| 5.0 | 3.05 | 3.20 | 3.16 | 0.08 | -0.01 | -0.03 | 0.23 | 0.40 | 0.24 | 0.09 | 0.03 | -0.01 | 1.773 | 0.082 | 4.16 | 7.9 |
| 5.1 | 3.14 | 3.11 | 3.21 | 0.04 | -0.02 | -0.01 | 0.22 | 0.50 | 0.30 | 0.10 | 0.03 | -0.01 | 1.778 | 0.096 | 4.95 | 8.0 |
| 5.2 | 3.23 | 3.06 | 3.23 | 0.01 | -0.02 | -0.01 | 0.25 | 0.43 | 0.39 | 0.07 | 0.02 | 0.02 | 1.784 | 0.100 | 5.27 | 8.1 |
| 5.3 | 3.33 | 3.10 | 3.22 | 0.02 | -0.02 | -0.04 | 0.28 | 0.36 | 0.43 | 0.03 | 0.03 | 0.03 | 1.796 | 0.098 | 5.29 | 8.2 |
| 5.4 | 3.45 | 3.23 | 3.23 | 0.04 | -0.03 | -0.05 | 0.39 | 0.34 | 0.49 | 0.03 | 0.04 | 0.01 | 1.821 | 0.111 | 6.09 | 8.6 |
| 5.5 | 3.42 | 3.34 | 3.20 | 0.05 | -0.03 | -0.04 | 0.59 | 0.40 | 0.47 | 0.02 | 0.04 | 0.01 | 1.827 | 0.132 | 7.38 | 8.8 |
| 5.6 | 3.30 | 3.45 | 3.28 | 0.06 | -0.05 | -0.06 | 0.56 | 0.49 | 0.49 | 0.02 | 0.04 | 0.03 | 1.834 | 0.140 | 7.93 | 8.9 |
| 5.7 | 3.40 | 3.51 | 3.28 | 0.08 | -0.04 | -0.10 | 0.54 | 0.66 | 0.58 | 0.03 | 0.03 | -0.01 | 1.850 | 0.160 | 9.23 | 9.2 |
| 5.8 | 3.41 | 3.42 | 3.25 | 0.06 | -0.05 | -0.08 | 0.64 | 0.82 | 0.59 | 0.04 | 0.05 | -0.06 | 1.843 | 0.185 | 10.88 | 9.2 |
| 5.9 | 3.39 | 3.34 | 3.28 | 0.06 | -0.09 | -0.04 | 0.62 | 0.80 | 0.60 | 0.02 | 0.04 | -0.05 | 1.836 | 0.183 | 10.95 | 9.1 |
| 6.0 | 3.53 | 3.41 | 3.29 | 0.08 | -0.09 | -0.04 | 0.63 | 0.81 | 0.60 | 0.00 | 0.00 | -0.03 | 1.855 | 0.183 | 11.14 | 9.3 |
| 6.1 | 3.57 | 3.43 | 3.39 | 0.13 | -0.05 | -0.05 | 0.84 | 0.98 | 0.58 | 0.00 | -0.01 | -0.03 | 1.874 | 0.213 | 13.19 | 9.8 |
| 6.2 | 3.41 | 3.29 | 3.53 | 0.17 | -0.03 | -0.05 | 0.88 | 1.05 | 0.71 | 0.04 | 0.01 | -0.04 | 1.862 | 0.236 | 14.83 | 9.7 |
| 6.3 | 3.49 | 3.24 | 3.52 | 0.18 | -0.03 | -0.05 | 0.81 | 1.02 | 0.93 | 0.08 | 0.05 | -0.05 | 1.866 | 0.246 | 15.74 | 9.8 |
| 6.4 | 3.53 | 3.23 | 3.33 | 0.18 | -0.11 | -0.04 | 0.95 | 1.03 | 1.05 | 0.14 | 0.10 | -0.06 | 1.854 | 0.272 | 17.62 | 9.8 |
| 6.5 | 3.49 | 3.21 | 3.23 | 0.15 | -0.20 | -0.05 | 0.97 | 1.00 | 0.93 | 0.19 | 0.02 | -0.04 | 1.838 | 0.262 | 17.25 | 9.5 |
| 6.6 | 3.52 | 3.29 | 3.33 | 0.10 | -0.18 | -0.06 | 1.00 | 0.96 | 0.88 | 0.21 | -0.10 | -0.10 | 1.856 | 0.255 | 17.04 | 9.7 |
| 6.7 | 3.50 | 3.43 | 3.41 | 0.05 | -0.06 | 0.03 | 1.03 | 1.05 | 0.95 | 0.23 | -0.14 | -0.12 | 1.876 | 0.270 | 18.32 | 10.1 |
| 6.8 | 3.59 | 3.42 | 3.44 | -0.01 | -0.01 | 0.05 | 1.02 | 1.27 | 1.08 | 0.20 | -0.06 | -0.03 | 1.890 | 0.296 | 20.42 | 10.5 |
| 6.9 | 3.72 | 3.26 | 3.34 | -0.03 | -0.04 | 0.01 | 1.15 | 1.35 | 1.19 | 0.14 | -0.01 | -0.01 | 1.883 | 0.327 | 22.85 | 10.6 |
| 7.0 | 3.70 | 3.22 | 3.23 | 0.01 | -0.08 | 0.00 | 1.40 | 1.31 | 1.17 | 0.14 | -0.03 | -0.02 | 1.871 | 0.346 | 24.52 | 10.5 |
| 7.1 | 3.47 | 3.21 | 3.22 | -0.02 | -0.09 | 0.00 | 1.46 | 1.35 | 1.07 | 0.16 | -0.04 | 0.01 | 1.849 | 0.350 | 25.16 | 10.2 |
| 7.2 | 3.48 | 3.18 | 3.32 | -0.01 | -0.11 | -0.06 | 1.30 | 1.39 | 1.03 | 0.11 | -0.07 | 0.02 | 1.854 | 0.334 | 24.39 | 10.2 |
| 7.3 | 3.64 | 3.11 | 3.42 | 0.02 | -0.08 | -0.10 | 1.35 | 1.41 | 1.09 | 0.15 | -0.11 | -0.05 | 1.873 | 0.342 | 25.29 | 10.5 |
| 7.4 | 3.74 | 3.12 | 3.47 | -0.04 | -0.03 | -0.06 | 1.52 | 1.35 | 1.12 | 0.20 | -0.11 | -0.11 | 1.889 | 0.352 | 26.41 | 10.8 |
| 7.5 | 3.67 | 3.19 | 3.59 | -0.12 | -0.02 | -0.01 | 1.78 | 1.40 | 1.18 | 0.16 | -0.07 | -0.11 | 1.905 | 0.382 | 29.05 | 11.3 |
| 7.6 | 3.43 | 3.13 | 3.74 | -0.13 | -0.07 | 0.03 | 1.77 | 1.44 | 1.32 | 0.07 | -0.07 | -0.11 | 1.895 | 0.398 | 30.69 | 11.3 |
| 7.7 | 3.53 | 3.18 | 3.80 | -0.09 | -0.05 | 0.06 | 1.64 | 1.37 | 1.65 | 0.03 | -0.14 | -0.06 | 1.915 | 0.406 | 31.68 | 11.6 |
| 7.8 | 3.73 | 3.35 | 3.60 | -0.06 | 0.01 | 0.05 | 1.76 | 1.44 | 1.82 | 0.02 | -0.15 | 0.00 | 1.936 | 0.432 | 34.15 | 12.1 |
| 7.9 | 3.80 | 3.45 | 3.60 | -0.05 | 0.05 | -0.01 | 2.06 | 1.68 | 1.88 | 0.01 | -0.12 | 0.01 | 1.961 | 0.478 | 38.28 | 12.8 |
| 8.0 | 3.69 | 3.35 | 3.53 | -0.02 | 0.07 | -0.03 | 2.32 | 1.97 | 2.11 | -0.03 | -0.09 | -0.03 | 1.954 | 0.545 | 44.22 | 13.4 |
| 8.1 | 3.58 | 3.08 | 3.38 | 0.06 | 0.07 | -0.03 | 2.55 | 2.08 | 2.23 | -0.02 | -0.05 | -0.04 | 1.924 | 0.594 | 48.74 | 13.5 |
| 8.2 | 3.32 | 2.91 | 3.27 | 0.10 | 0.06 | 0.00 | 2.82 | 2.00 | 2.39 | 0.06 | -0.02 | -0.06 | 1.890 | 0.636 | 52.84 | 13.6 |
| 8.3 | 2.93 | 2.90 | 2.98 | 0.04 | 0.05 | -0.01 | 2.83 | 1.91 | 2.52 | 0.11 | 0.01 | -0.01 | 1.836 | 0.660 | 55.49 | 13.4 |
| 8.4 | 2.72 | 2.95 | 2.73 | 0.02 | 0.00 | -0.06 | 2.72 | 1.96 | 2.44 | 0.08 | 0.03 | -0.03 | 1.799 | 0.660 | 56.16 | 13.0 |
| 8.5 | 2.58 | 2.94 | 2.55 | 0.06 | -0.04 | -0.07 | 2.64 | 2.03 | 2.29 | 0.07 | 0.00 | -0.09 | 1.767 | 0.656 | 56.54 | 12.7 |
| 8.6 | 2.48 | 2.94 | 2.61 | 0.07 | -0.06 | -0.01 | 2.54 | 2.17 | 2.14 | 0.13 | -0.04 | -0.13 | 1.760 | 0.648 | 56.48 | 12.4 |
| 8.7 | 2.45 | 2.76 | 2.64 | 0.01 | -0.04 | 0.04 | 2.46 | 2.33 | 2.21 | 0.15 | -0.08 | -0.10 | 1.750 | 0.667 | 58.85 | 12.6 |
| 8.8 | 2.42 | 2.57 | 2.54 | -0.01 | -0.01 | 0.03 | 2.47 | 2.28 | 2.32 | 0.11 | -0.08 | -0.03 | 1.725 | 0.683 | 60.95 | 12.6 |
| 8.9 | 2.27 | 2.54 | 2.30 | 0.03 | 0.00 | -0.05 | 2.47 | 2.25 | 2.27 | 0.12 | -0.08 | -0.04 | 1.686 | 0.691 | 62.32 | 12.3 |
| 9.0 | 2.20 | 2.42 | 2.23 | 0.02 | 0.00 | -0.03 | 2.26 | 2.32 | 2.05 | 0.14 | -0.07 | -0.11 | 1.652 | 0.670 | 61.10 | 11.7 |
| 9.1 | 2.32 | 2.24 | 2.34 | 0.03 | -0.02 | 0.00 | 2.21 | 2.25 | 1.92 | 0.16 | -0.10 | -0.11 | 1.648 | 0.645 | 59.51 | 11.3 |
| 9.2 | 2.35 | 2.17 | 2.45 | 0.00 | 0.03 | 0.02 | 2.21 | 2.12 | 1.97 | 0.24 | -0.13 | -0.13 | 1.652 | 0.636 | 59.29 | 11.2 |
| 9.3 | 2.46 | 2.17 | 2.41 | -0.11 | 0.07 | 0.05 | 2.31 | 2.01 | 2.04 | 0.25 | -0.12 | -0.12 | 1.661 | 0.639 | 60.20 | 11.3 |
| 9.4 | 2.29 | 2.24 | 2.38 | -0.15 | 0.09 | 0.06 | 2.49 | 1.96 | 1.99 | 0.16 | -0.10 | -0.10 | 1.651 | 0.650 | 61.95 | 11.4 |
| 9.5 | 2.16 | 2.24 | 2.48 | -0.14 | 0.10 | 0.04 | 2.33 | 1.97 | 1.98 | 0.15 | -0.09 | -0.10 | 1.643 | 0.637 | 61.38 | 11.2 |
| 9.6 | 2.28 | 2.28 | 2.53 | -0.16 | 0.14 | 0.05 | 2.32 | 1.95 | 2.09 | 0.12 | -0.07 | -0.16 | 1.664 | 0.636 | 61.92 | 11.4 |
| 9.7 | 2.22 | 2.30 | 2.47 | -0.16 | 0.17 | 0.16 | 2.46 | 1.98 | 2.19 | 0.09 | -0.03 | -0.17 | 1.665 | 0.663 | 65.21 | 11.8 |
| 9.8 | 2.10 | 2.33 | 2.44 | -0.17 | 0.16 | 0.23 | 2.43 | 2.00 | 2.20 | 0.06 | 0.04 | -0.05 | 1.654 | 0.668 | 66.40 | 11.8 |
| 9.9 | 2.11 | 2.32 | 2.44 | -0.14 | 0.09 | 0.16 | 2.34 | 2.03 | 2.25 | 0.05 | 0.06 | 0.03 | 1.654 | 0.668 | 66.99 | 11.7 |
| 10.0 | 2.21 | 2.40 | 2.46 | -0.16 | 0.08 | 0.12 | 2.40 | 2.05 | 2.29 | 0.03 | 0.02 | 0.03 | 1.675 | 0.671 | 67.97 | 12.0 |
| 10.1 | 2.20 | 2.45 | 2.49 | -0.15 | 0.11 | 0.10 | 2.50 | 2.18 | 2.43 | -0.01 | 0.04 | 0.03 | 1.693 | 0.699 | 71.55 | 12.6 |
| 10.2 | 2.21 | 2.48 | 2.44 | -0.13 | 0.11 | 0.08 | 2.61 | 2.36 | 2.60 | -0.02 | 0.06 | 0.03 | 1.708 | 0.738 | 76.30 | 13.3 |
| 10.3 | 2.14 | 2.30 | 2.37 | -0.13 | 0.12 | 0.06 | 2.77 | 2.59 | 2.72 | -0.02 | 0.10 | 0.04 | 1.702 | 0.791 | 82.58 | 14.1 |
| 10.4 | 2.03 | 2.07 | 2.26 | -0.13 | 0.07 | 0.03 | 2.90 | 2.57 | 2.97 | -0.09 | 0.18 | 0.00 | 1.680 | 0.838 | 88.28 | 14.7 |
| 10.5 | 1.93 | 2.04 | 1.96 | -0.01 | -0.03 | 0.08 | 3.05 | 2.53 | 3.13 | -0.12 | 0.16 | -0.02 | 1.657 | 0.877 | 93.31 | 15.3 |
| 10.6 | 1.63 | 2.01 | 1.62 | 0.05 | -0.05 | 0.08 | 3.29 | 2.62 | 3.15 | -0.03 | 0.11 | 0.04 | 1.620 | 0.932 | 100.08 | 16.2 |
| 10.7 | 1.16 | 1.90 | 1.35 | 0.04 | -0.05 | 0.03 | 3.20 | 2.72 | 3.04 | 0.03 | 0.10 | 0.04 | 1.548 | 0.964 | 104.54 | 16.7 |
| 10.8 | 1.03 | 1.77 | 1.15 | 0.01 | -0.11 | 0.01 | 2.91 | 2.78 | 2.88 | 0.11 | 0.10 | 0.00 | 1.493 | 0.957 | 104.72 | 16.4 |
| 10.9 | 0.98 | 1.61 | 1.02 | -0.12 | -0.13 | 0.03 | 2.87 | 2.87 | 2.69 | 0.11 | 0.04 | -0.04 | 1.459 | 0.963 | 106.34 | 16.5 |
| 11.0 | 0.81 | 1.34 | 1.03 | -0.14 | -0.14 | 0.10 | 2.78 | 2.90 | 2.58 | -0.03 | -0.03 | -0.06 | 1.417 | 0.972 | 108.34 | 16.6 |
| 11.1 | 0.71 | 1.11 | 0.92 | -0.05 | -0.06 | 0.13 | 2.63 | 2.77 | 2.58 | -0.03 | -0.10 | 0.04 | 1.364 | 0.974 | 109.60 | 16.6 |
| 11.2 | 0.67 | 1.01 | 0.79 | -0.07 | 0.04 | 0.05 | 2.57 | 2.65 | 2.44 | -0.02 | -0.06 | 0.08 | 1.325 | 0.965 | 109.54 | 16.4 |
| 11.3 | 0.50 | 0.85 | 0.71 | -0.03 | 0.02 | 0.03 | 2.51 | 2.59 | 2.31 | -0.08 | 0.05 | 0.04 | 1.275 | 0.968 | 110.87 | 16.6 |
| 11.4 | 0.35 | 0.68 | 0.66 | 0.05 | -0.06 | 0.00 | 2.33 | 2.42 | 2.14 | -0.06 | 0.04 | 0.02 | 1.210 | 0.948 | 109.54 | 16.4 |
| 11.5 | 0.31 | 0.63 | 0.70 | 0.11 | -0.10 | 0.03 | 2.07 | 2.19 | 2.00 | 0.02 | -0.01 | -0.04 | 1.163 | 0.897 | 104.60 | 15.3 |
| 11.6 | 0.37 | 0.67 | 0.72 | 0.07 | -0.08 | 0.07 | 1.88 | 2.02 | 1.91 | 0.14 | -0.06 | 0.00 | 1.142 | 0.847 | 99.63 | 14.1 |
| 11.7 | 0.50 | 0.75 | 0.76 | -0.05 | -0.03 | 0.05 | 1.76 | 1.95 | 1.82 | 0.17 | -0.09 | 0.00 | 1.147 | 0.805 | 95.43 | 12.8 |
| 11.8 | 0.56 | 0.72 | 0.81 | -0.11 | 0.01 | 0.09 | 1.78 | 1.93 | 1.78 | 0.10 | -0.06 | -0.02 | 1.152 | 0.793 | 94.86 | 12.5 |
| 11.9 | 0.54 | 0.69 | 0.87 | -0.12 | 0.00 | 0.13 | 1.77 | 1.83 | 1.76 | 0.06 | -0.02 | 0.04 | 1.144 | 0.780 | 94.04 | 12.2 |
| 12.0 | 0.49 | 0.71 | 0.92 | -0.10 | -0.04 | 0.10 | 1.73 | 1.72 | 1.83 | 0.00 | -0.05 | 0.07 | 1.140 | 0.771 | 93.78 | 12.1 |
| 12.5 | 0.54 | 0.67 | 0.54 | -0.06 | 0.05 | -0.01 | 1.41 | 1.68 | 1.59 | 0.00 | 0.00 | 0.10 | 1.060 | 0.736 | 93.27 | 11.4 |
| 13.0 | 0.63 | 0.72 | 0.63 | -0.04 | 0.06 | -0.08 | 1.07 | 1.29 | 1.17 | -0.01 | -0.07 | -0.01 | 1.002 | 0.587 | 77.35 | 8.0 |
| 13.5 | 0.61 | 0.63 | 0.70 | -0.07 | 0.03 | 0.01 | 0.88 | 0.88 | 0.82 | -0.02 | 0.01 | 0.01 | 0.929 | 0.463 | 63.38 | 5.6 |
| 14.0 | 0.94 | 0.97 | 0.99 | -0.06 | 0.01 | -0.06 | 0.80 | 0.78 | 0.78 | -0.04 | 0.01 | 0.00 | 1.053 | 0.373 | 52.91 | 3.3 |
| 14.5 | 1.10 | 1.12 | 1.22 | -0.05 | 0.02 | 0.01 | 0.84 | 0.87 | 0.80 | -0.04 | 0.03 | -0.02 | 1.134 | 0.370 | 54.34 | 3.3 |
| 15.0 | 1.10 | 1.19 | 1.26 | 0.00 | 0.00 | 0.03 | 0.88 | 0.88 | 0.94 | -0.05 | 0.02 | -0.04 | 1.156 | 0.389 | 59.16 | 3.7 |
| 15.5 | 1.23 | 1.25 | 1.28 | 0.00 | 0.00 | 0.05 | 0.90 | 0.96 | 0.94 | -0.03 | -0.01 | -0.02 | 1.187 | 0.393 | 61.74 | 3.8 |
| 16.0 | 1.22 | 1.30 | 1.40 | 0.00 | 0.01 | 0.08 | 0.95 | 0.96 | 0.99 | 0.00 | 0.00 | -0.01 | 1.211 | 0.399 | 64.65 | 4.1 |
| 16.5 | 1.21 | 1.26 | 1.27 | -0.02 | 0.01 | 0.00 | 1.01 | 1.09 | 1.09 | 0.02 | 0.03 | 0.03 | 1.201 | 0.443 | 74.07 | 4.7 |
| 17.0 | 1.21 | 1.24 | 1.27 | -0.04 | -0.02 | 0.07 | 1.01 | 1.08 | 1.11 | -0.04 | 0.00 | 0.01 | 1.199 | 0.445 | 76.62 | 4.7 |
| 17.5 | 1.15 | 1.22 | 1.21 | 0.02 | -0.01 | 0.04 | 0.95 | 1.07 | 1.09 | -0.02 | 0.01 | 0.08 | 1.176 | 0.441 | 78.20 | 4.6 |
| 18.0 | 1.17 | 1.15 | 1.16 | 0.01 | 0.01 | 0.00 | 1.03 | 1.11 | 1.11 | -0.02 | -0.03 | 0.05 | 1.171 | 0.461 | 84.15 | 4.9 |
| 18.5 | 1.11 | 1.10 | 1.12 | 0.02 | -0.04 | -0.03 | 1.02 | 1.10 | 1.13 | 0.01 | 0.01 | 0.05 | 1.154 | 0.469 | 88.00 | 5.0 |
| 19.0 | 1.13 | 1.10 | 1.09 | 0.02 | -0.02 | 0.00 | 0.97 | 1.10 | 1.06 | 0.01 | -0.03 | 0.05 | 1.146 | 0.454 | 87.51 | 4.7 |
| 19.5 | 1.11 | 1.01 | 1.03 | 0.01 | 0.01 | -0.01 | 0.99 | 1.05 | 1.08 | 0.02 | -0.03 | 0.02 | 1.124 | 0.462 | 91.26 | 4.9 |
| 20.0 | 1.12 | 1.03 | 1.07 | 0.00 | 0.00 | -0.03 | 1.02 | 1.05 | 1.07 | 0.02 | -0.01 | 0.03 | 1.133 | 0.460 | 93.29 | 4.8 |
| 20.5 | 1.06 | 1.04 | 1.01 | -0.03 | 0.04 | -0.02 | 1.03 | 1.06 | 1.09 | 0.02 | -0.01 | 0.03 | 1.123 | 0.472 | 97.97 | 5.0 |
| 21.0 | 1.05 | 1.00 | 0.99 | -0.04 | 0.06 | -0.03 | 1.04 | 1.05 | 1.10 | 0.00 | 0.00 | 0.00 | 1.114 | 0.477 | 101.45 | 5.1 |
| 21.5 | 1.08 | 0.99 | 0.95 | -0.03 | 0.02 | -0.01 | 1.06 | 1.05 | 1.08 | -0.01 | 0.01 | -0.02 | 1.113 | 0.479 | 104.30 | 5.2 |
| 22.0 | 1.02 | 0.98 | 0.91 | -0.02 | 0.01 | -0.01 | 1.11 | 1.07 | 1.05 | -0.03 | 0.00 | 0.00 | 1.099 | 0.490 | 109.23 | 5.4 |
| 22.5 | 0.94 | 0.90 | 0.91 | -0.03 | 0.01 | -0.01 | 1.09 | 1.12 | 1.03 | -0.02 | 0.03 | -0.01 | 1.081 | 0.500 | 114.09 | 5.6 |
| 23.0 | 0.91 | 0.81 | 0.84 | -0.01 | 0.01 | 0.01 | 1.07 | 1.08 | 1.12 | -0.03 | 0.01 | 0.01 | 1.058 | 0.516 | 120.27 | 6.0 |
| 23.5 | 0.82 | 0.81 | 0.79 | 0.02 | 0.00 | 0.01 | 1.08 | 1.07 | 1.12 | 0.00 | 0.02 | 0.02 | 1.040 | 0.524 | 124.76 | 6.2 |
| 24.0 | 0.83 | 0.75 | 0.71 | -0.02 | -0.02 | -0.01 | 1.12 | 1.07 | 1.07 | -0.01 | 0.02 | 0.00 | 1.022 | 0.531 | 129.20 | 6.5 |
| 24.5 | 0.73 | 0.70 | 0.68 | 0.02 | -0.01 | -0.01 | 1.08 | 1.03 | 1.03 | -0.02 | 0.02 | 0.01 | 0.993 | 0.529 | 131.48 | 6.6 |
| 25.0 | 0.69 | 0.68 | 0.62 | 0.00 | -0.02 | -0.02 | 1.06 | 1.03 | 1.01 | -0.01 | -0.01 | 0.00 | 0.973 | 0.531 | 134.61 | 6.8 |

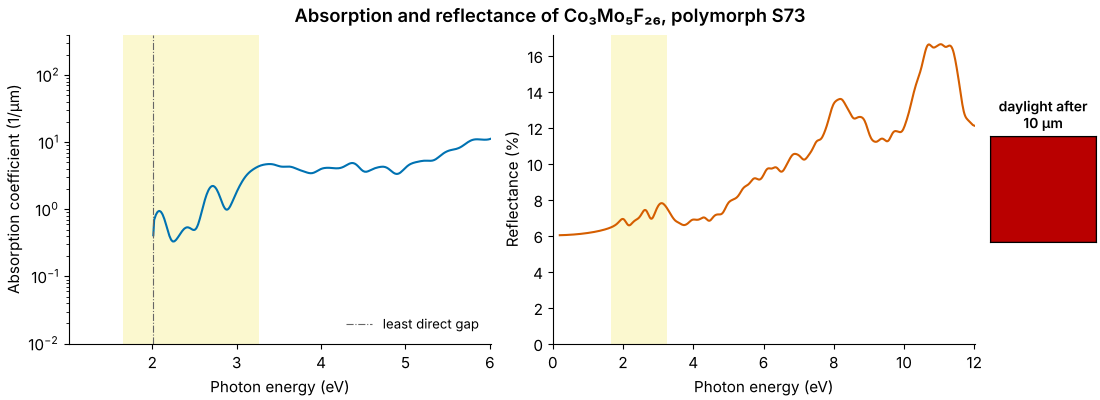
The absorption coefficient of the mean permittivity (left), and the reflectance face on as a mean over polarisations, smoothed by 0.05 eV (middle), moved up by 1.01 eV to HSE06's gap. Yellow marks the visible range. The square is the colour of daylight after 10 µm of the crystal, with no loss to reflection.

Daylight that has passed 10 µm of the crystal has the CIELAB coordinates L* 35, a* 72, b* 60, which is dark red. With no shift it has L* 0, a* 0, b* 0, which is black. Daylight and the eye are the CIE's standards, D65 and the observer of 1931.

These are the most prominent peaks of the mean ε₂ between bands below 12 eV, after smoothing by 0.1 eV. The shares are those of the transitions within 0.25 eV of each, by the shells on which they start and end.

| Energy (eV) | ε₂ | Largest shares |
| --- | --- | --- |
| 3.36 | 0.45 | Mo d → Mo d 38%, Co d → Mo d 25% and F p → Mo d 15% |
| 8.30 | 2.39 | F p → Mo d 62%, F p → F p 12% and Co d → Mo d 12% |
| 10.64 | 2.96 | F p → Mo d 50%, F p → Co d 19% and F p → F p 13% |

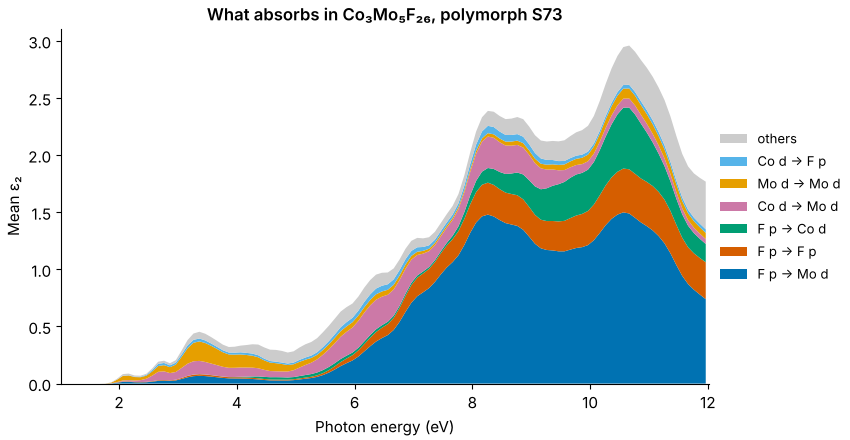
The mean ε₂, moved up by 1.01 eV to HSE06's gap, smoothed by 0.1 eV and split by the shells on which its transitions start and end. The shares are those at the coarser mesh's points, by the states' weights in the atoms' spheres.

#### Energy loss and films

A fast electron loses energy in proportion to −Im(1/ε), which peaks at a plasmon, where ε₁ passes through zero. A peak at which ε₁ stays far from zero comes from transitions between bands, and the main plasmon can lie above the range shown. Local fields, which are left out, move such peaks, and transitions above 30 eV count here only by their static part.

A free-standing film of thickness d passes the share |(1 − r²) e^(iδ) / (1 − r² e^(2iδ))|² of the light, with r = (√ε − 1)/(√ε + 1) and δ = 2π √ε d/λ. The table gives it in %, for the mean permittivity.

| Wavelength (nm) | 50 nm | 200 nm | 1000 nm |
| --- | --- | --- | --- |
| 193 | 37.2 | 2.4 | 0.0 |
| 248 | 68.3 | 39.1 | 1.3 |
| 355 | 63.0 | 37.9 | 1.0 |
| 405 | 65.9 | 51.7 | 6.6 |
| 486 | 75.8 | 67.3 | 46.9 |
| 589 | 79.9 | 77.0 | 35.2 |
| 656 | 85.8 | 99.5 | 90.7 |
| 1064 | 94.1 | 80.6 | 96.0 |
| 1550 | 97.1 | 79.2 | 95.4 |
| 2500 | 98.8 | 87.0 | 83.6 |

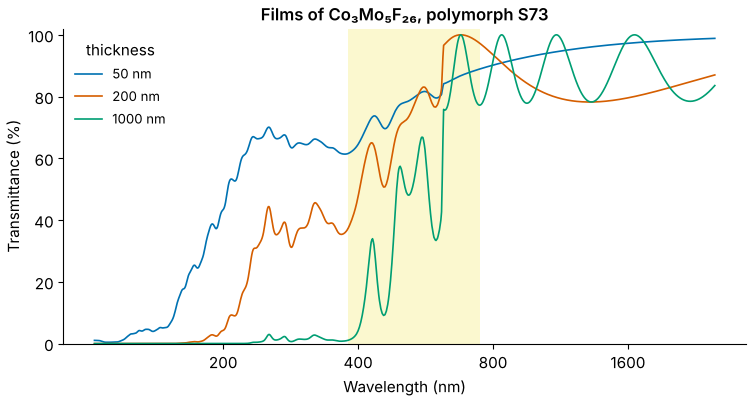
The transmittance of free-standing films of fine grains, with their interference fringes, moved up by 1.01 eV to HSE06's gap. Yellow marks the visible range.

#### Refractive index

Under the gap the principal indices are the roots of the tensor's eigenvalues, and the birefringence is the greatest less the least. The lattice's part, which lowers the index in the infrared, is left out.

| Wavelength (nm) | Least | Middle | Greatest | Mean | Birefringence |
| --- | --- | --- | --- | --- | --- |
| 656 | 1.660 | 1.723 | 1.727 | 1.703 | 0.068 |
| 1064 | 1.638 | 1.660 | 1.690 | 1.663 | 0.052 |
| 1550 | 1.633 | 1.651 | 1.682 | 1.656 | 0.050 |
| 2500 | 1.630 | 1.647 | 1.678 | 1.652 | 0.049 |
| 5000 | 1.629 | 1.646 | 1.677 | 1.650 | 0.048 |

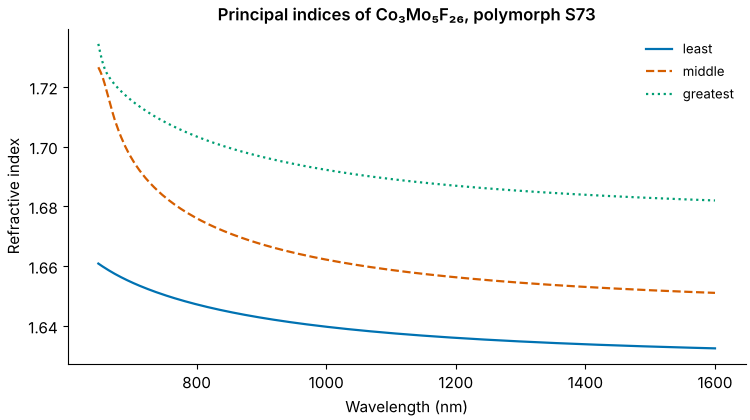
The three principal refractive indices where the crystal doesn't absorb by direct transitions, moved up by 1.01 eV to HSE06's gap. The lattice's part is left out.

Up to 1.51 eV the mean permittivity fits Sellmeier's form n² = 2.4081 + 0.3141 λ²/(λ² − 0.13645), with λ in µm, and misses by 9.3e-05 as a root mean square. From it come the group index, n − λ dn/dλ, and the dispersion of the group velocity, λ³/(2πc²) d²n/dλ². The lattice's part, which turns the dispersion negative in the infrared, is left out.

| Wavelength (nm) | Index | Group index | Dispersion (fs²/mm) |
| --- | --- | --- | --- |
| 1064 | 1.663 | 1.692 | 196 |
| 1550 | 1.656 | 1.668 | 108 |
| 2500 | 1.652 | 1.656 | 59 |

#### As a solar absorber

A film of thickness d with a mirror behind it absorbs the share 1 − exp(−2αd) of each energy in the standard spectrum AM1.5G (ASTM G173, 1000 W/m²), which gives its short-circuit current J. Its dark current is taken as the emission of a perfect absorber with its gap of 2.0121 eV, without spin–orbit coupling, at 300 K: J₀ = 2πq (kT)³ (x² + 2x + 2) exp(−x)/(h³c²) = 2.68e-28 mA/cm², with q the electron's charge and x the gap over kT. So a weak edge lowers the current, and isn't allowed to raise the open-circuit voltage, V = kT ln(J/J₀ + 1)/q. The efficiency is the greatest power on the diode's curve, J × V × the fill factor, over the sunlight's. All the sunlight above the gap would give 14.3 mA/cm² and 22.6%, which is Shockley and Queisser's limit. Defects, reflection and transport are left out.

| Thickness (nm) | J (mA/cm²) | Share of the light above the gap (%) | V (V) | Fill factor | Efficiency (%) |
| --- | --- | --- | --- | --- | --- |
| 50 | 1.57 | 11 | 1.653 | 0.920 | 2.4 |
| 100 | 2.86 | 20 | 1.668 | 0.921 | 4.4 |
| 200 | 4.84 | 34 | 1.682 | 0.921 | 7.5 |
| 500 | 8.34 | 58 | 1.696 | 0.922 | 13.0 |
| 1000 | 11.10 | 78 | 1.703 | 0.922 | 17.4 |
| 2000 | 13.18 | 92 | 1.708 | 0.922 | 20.8 |
| 5000 | 14.24 | 99 | 1.710 | 0.922 | 22.4 |

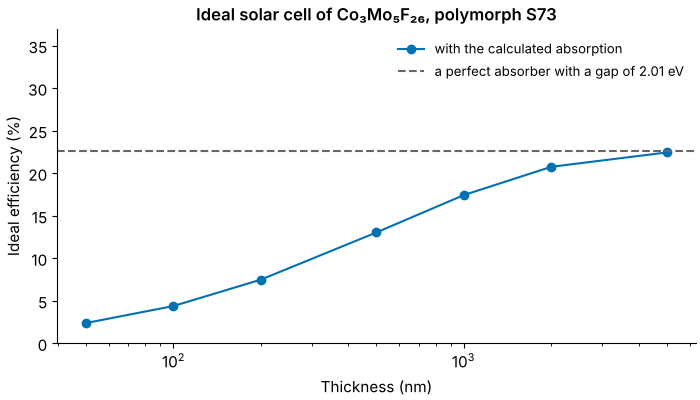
An ideal solar cell's efficiency against the film's thickness, with two passes of the light and a perfect absorber's dark current.

#### Error bars

Each value was found again from the coarser mesh's spectrum, and with the gap raised by its own error bar. Its error bar is the root of the sum of the two changes' squares. That covers the sampling of the Brillouin zone alone. The last column has each value with r²SCAN+rVV10+U's own gap. Neither covers excitons, local fields or the lattice's motion.

|  | Finer mesh | Coarser mesh | Gap raised by its error bar | ± | With no shift |
| --- | --- | --- | --- | --- | --- |
| Mean electronic permittivity after the shift | 2.722 | 2.724 | 2.721 | 0.002 | 2.945 |
| Least principal permittivity | 2.651 | 2.650 | 2.650 | 0.001 | 2.844 |
| Greatest principal permittivity | 2.809 | 2.814 | 2.808 | 0.005 | 3.053 |
| Mean index at 1064 nm | 1.6628 | 1.6633 | 1.6624 | 0.0007 | – |
| Birefringence at 1064 nm without local fields | 0.0519 | 0.0535 | 0.0518 | 0.0016 | – |
| Energy at which absorption first reaches 1 per µm (eV) | 2.592 | 2.574 | 2.598 | 0.020 | 1.629 |
| Absorption 0.5 eV above the least direct gap (1/µm) | 0.51 | 0.60 | 0.50 | 0.10 | 0.29 |
| Absorption 1 eV above the least direct gap (1/µm) | 1.95 | 2.14 | 1.96 | 0.19 | 1.27 |
| Ideal solar efficiency of a 500 nm film (%) | 13.04 | 12.78 | 12.98 | 0.27 | 16.82 |
| Ideal solar efficiency of a 2 µm film (%) | 20.76 | 20.33 | 20.64 | 0.44 | 26.63 |
| Solar limit of a perfect absorber with the same gap (%) | 22.58 | 22.58 | 22.46 | 0.12 | 31.53 |
| Reflectance at 589 nm (%) | 6.65 | 6.62 | 6.67 | 0.04 | 8.28 |

The error bar of HSE06's gaps is the 0.0055 eV between its two meshes, and covers the mesh alone.

#### Limits

The shift rests on HSE06. Another hybrid can give another gap, which the error bars don't cover.

Local fields differ between the axes, so they can change the birefringence by far more than its error bar here. A self-consistent response to a field includes them, and this spectrum doesn't.

Gaussians at a few k-points give the absorption just above the edge as separate bumps, and what they spill under the least direct gap is cut from ε₂ but kept in ε₁. So the onset and any thin film's efficiency are rough.

Transitions within an open shell (d–d or f–f), which are weak but can set a crystal's colour, aren't described by independent electrons. Nor are the multiplets and the pull of a hole left in such a shell, so an edge that starts on one is rough.



Further known sources of error: the limited number of empty bands.

## Carrier masses of Co3Mo5F26 (S73)

The bands are VASP's, in r²SCAN, with a Hubbard U where the polymorph has one.

The values are those of state S73, which stands for the polymorph.

### The bands

The cell, in Å, is the one relaxed in r²SCAN+rVV10, with 34 atoms. Tensors below are in its Cartesian frame, directions in square brackets are the nearest short multiples of its vectors, within 8°, and k-points are fractions of its reciprocal vectors.

```
    7.5447     0.0419     0.1067
    0.9724     7.4799     0.0085
    0.8533     0.0765     7.5135
```

The density was found in r²SCAN+U without spin–orbit coupling, in VASP, with plane waves to 500 eV on a 4×4×4 mesh. rVV10, which serves the forces, is left out. U − J is 2.5 eV on Co d, as fixed by matching HSE06's moment in this compound; 1.3 eV on Mo d, as fixed by matching half of HSE06's gap in this compound. The moments were started opposed, as in the lowest of the calculated orders that fit this cell, and the cell ended with 1.0 μB. That state is kept at every temperature. That parts the two spins' edges by over 1.2 eV for holes and 1010 meV for electrons. Once heat disorders the moments both spins would count alike, which can double a band's effective density of states and add up to (k/e) ln 2 to the size of its Seebeck coefficient.

VASP printed these iterations, with the energy, its change and the residuals:

```
       N       E                     dE             d eps       ncg     rms          rms(c)
DAV:   1     0.507735103269E+04    0.50774E+04   -0.17357E+05 53230   0.257E+03
DAV:   2     0.342513078410E+03   -0.47348E+04   -0.44871E+04 45340   0.125E+03
DAV:   3    -0.443025264434E+03   -0.78554E+03   -0.76515E+03 52230   0.544E+02
DAV:   4    -0.504171692691E+03   -0.61146E+02   -0.57327E+02 53180   0.145E+02
DAV:   5    -0.510321610616E+03   -0.61499E+01   -0.56106E+01 50690   0.346E+01
DAV:   6    -0.511861510230E+03   -0.15399E+01   -0.13961E+01 53030   0.140E+01    0.558E+01
DAV:   7    -0.366602582267E+03    0.14526E+03   -0.12484E+02 45850   0.140E+02    0.768E+01
DAV:   8    -0.337416451209E+03    0.29186E+02   -0.46815E+01 48960   0.162E+02    0.237E+01
DAV:   9    -0.335038484904E+03    0.23780E+01   -0.50361E+01 51400   0.641E+01    0.316E+01
DAV:  10    -0.334028447477E+03    0.10100E+01   -0.19212E+01 50920   0.536E+01    0.165E+01
DAV:  11    -0.334865354235E+03   -0.83691E+00   -0.35428E+00 50920   0.265E+01    0.130E+01
DAV:  12    -0.335588918185E+03   -0.72356E+00   -0.12500E+00 49280   0.148E+01    0.118E+01
DAV:  13    -0.336440003466E+03   -0.85109E+00   -0.46156E-01 51770   0.102E+01    0.103E+01
DAV:  14    -0.337630550133E+03   -0.11905E+01   -0.34630E+00 48370   0.380E+01    0.463E+00
DAV:  15    -0.338245487382E+03   -0.61494E+00   -0.89925E-01 52330   0.132E+01    0.264E+00
DAV:  16    -0.338337787371E+03   -0.92300E-01   -0.90604E-02 50080   0.497E+00    0.194E+00
DAV:  17    -0.338346293052E+03   -0.85057E-02   -0.79716E-02 51330   0.682E+00    0.113E+00
DAV:  18    -0.338365617868E+03   -0.19325E-01   -0.41598E-02 50870   0.396E+00    0.605E-01
DAV:  19    -0.338371072783E+03   -0.54549E-02   -0.10239E-02 50760   0.199E+00    0.368E-01
DAV:  20    -0.338373972987E+03   -0.29002E-02   -0.37789E-03 49450   0.109E+00    0.280E-01
DAV:  21    -0.338376142488E+03   -0.21695E-02   -0.18343E-03 34720   0.111E+00    0.198E-01
DAV:  22    -0.338377910870E+03   -0.17684E-02   -0.24548E-03 41300   0.109E+00    0.146E-01
DAV:  23    -0.338379124329E+03   -0.12135E-02   -0.19853E-03 35740   0.949E-01    0.105E-01
DAV:  24    -0.338379870591E+03   -0.74626E-03   -0.14374E-03 34960   0.743E-01    0.847E-02
DAV:  25    -0.338380344099E+03   -0.47351E-03   -0.42035E-04 27730   0.481E-01    0.674E-02
DAV:  26    -0.338380673489E+03   -0.32939E-03   -0.35082E-04 23080   0.360E-01    0.601E-02
DAV:  27    -0.338380998348E+03   -0.32486E-03   -0.19169E-04 20680   0.379E-01    0.533E-02
DAV:  28    -0.338381249186E+03   -0.25084E-03   -0.19758E-04 20040   0.308E-01    0.481E-02
DAV:  29    -0.338381581817E+03   -0.33263E-03   -0.57611E-04 23720   0.479E-01    0.479E-02
DAV:  30    -0.338381846867E+03   -0.26505E-03   -0.38198E-04 23040   0.410E-01    0.443E-02
DAV:  31    -0.338382067613E+03   -0.22075E-03   -0.36754E-04 22190   0.351E-01    0.395E-02
DAV:  32    -0.338382278864E+03   -0.21125E-03   -0.35282E-04 22510   0.400E-01    0.403E-02
DAV:  33    -0.338382437642E+03   -0.15878E-03   -0.27945E-04 21510   0.269E-01    0.347E-02
DAV:  34    -0.338382550892E+03   -0.11325E-03   -0.19781E-04 18940   0.201E-01    0.287E-02
DAV:  35    -0.338382658170E+03   -0.10728E-03   -0.15780E-04 18080   0.239E-01    0.304E-02
DAV:  36    -0.338382572792E+03    0.85379E-04   -0.77908E-05 16910   0.232E-01    0.284E-02
DAV:  37    -0.338382643977E+03   -0.71185E-04   -0.19524E-05 14670   0.157E-01    0.280E-02
DAV:  38    -0.338382851198E+03   -0.20722E-03   -0.53577E-04 24010   0.533E-01    0.401E-02
DAV:  39    -0.338382931976E+03   -0.80778E-04   -0.21661E-04 23170   0.888E-02    0.287E-02
DAV:  40    -0.338382959108E+03   -0.27132E-04   -0.20308E-05 14630   0.107E-01    0.242E-02
DAV:  41    -0.338383132777E+03   -0.17367E-03   -0.36119E-04 21270   0.518E-01    0.361E-02
DAV:  42    -0.338383173483E+03   -0.40705E-04   -0.32287E-05 15720   0.110E-01    0.226E-02
DAV:  43    -0.338382869160E+03    0.30432E-03   -0.22445E-04 19300   0.453E-01    0.311E-02
DAV:  44    -0.338382694278E+03    0.17488E-03   -0.21775E-04 20990   0.378E-01    0.324E-02
DAV:  45    -0.338382659752E+03    0.34526E-04   -0.27266E-05 15590   0.175E-01    0.280E-02
DAV:  46    -0.338382663612E+03   -0.38600E-05   -0.14234E-05 15090   0.625E-02
   1 F= -.33838266E+03 E0= -.33838266E+03  d E =-.174451E-38  mag=    -0.9999
```

Transport needs the bands' slopes within a few kT of each edge, which a uniform mesh smooths over where a valley is narrow. So the levels were found on a 6×6×6 mesh. No band bends sharply enough near an edge to need a finer spacing there. The mesh has 112 distinct k-points. 15 valence and 6 conduction levels come within 1.2 eV of the edges, and BoltzTraP2 fitted each by a Fourier series that reaches 83 Å in real space. The density, the levels and the fit took 4061 s on 60 CPUs (AMD EPYC).

These are the levels in eV that VASP returned at those k-points, beginning with the nearest to either edge. V1 is the highest valence level and C1 the lowest conduction level.

| k | V3 | V2 | V1 | C1 | C2 | C3 |
| --- | --- | --- | --- | --- | --- | --- |
| (0, 0.5, 0) | 2.4606 | 2.6190 | 2.6915 | 3.6807 | 4.0222 | 4.3085 |
| (0, 0.5, 0.167) | 2.4401 | 2.6197 | 2.6872 | 3.6810 | 4.0292 | 4.3226 |
| (0, 0.5, 0.333) | 2.3941 | 2.6168 | 2.6784 | 3.6813 | 4.0434 | 4.3486 |
| (0, 0.5, 0.5) | 2.3686 | 2.6127 | 2.6746 | 3.6815 | 4.0508 | 4.3605 |
| (0, 0.333, 0) | 2.4765 | 2.6209 | 2.6904 | 3.6824 | 4.0223 | 4.3282 |
| (0, 0.333, 0.167) | 2.4631 | 2.6177 | 2.6857 | 3.6826 | 4.0309 | 4.3424 |
| (0, 0.333, −0.167) | 2.4569 | 2.6234 | 2.6855 | 3.6827 | 4.0282 | 4.3432 |
| (0, 0.333, 0.333) | 2.4251 | 2.6140 | 2.6759 | 3.6829 | 4.0457 | 4.3694 |
| (0, 0.333, −0.333) | 2.4230 | 2.6186 | 2.6759 | 3.6830 | 4.0430 | 4.3702 |
| (0, 0.333, 0.5) | 2.4060 | 2.6117 | 2.6716 | 3.6832 | 4.0520 | 4.3825 |
| (0, 0.167, 0) | 2.4962 | 2.6240 | 2.6870 | 3.6855 | 4.0221 | 4.3683 |
| (0, 0.167, 0.167) | 2.4885 | 2.6183 | 2.6813 | 3.6857 | 4.0315 | 4.3837 |
| (0, 0.167, −0.167) | 2.4824 | 2.6249 | 2.6809 | 3.6859 | 4.0287 | 4.3842 |
| (0, 0.167, 0.333) | 2.4626 | 2.6116 | 2.6693 | 3.6862 | 4.0477 | 4.4131 |
| (0, 0.167, −0.333) | 2.4590 | 2.6172 | 2.6692 | 3.6863 | 4.0449 | 4.4137 |
| (0.167, 0.5, 0.167) | 2.4348 | 2.6187 | 2.6765 | 3.6864 | 4.0285 | 4.3291 |
| (0, 0.167, 0.5) | 2.4476 | 2.6088 | 2.6638 | 3.6865 | 4.0545 | 4.4275 |
| (0.167, 0.5, 0.333) | 2.3876 | 2.6165 | 2.6691 | 3.6867 | 4.0429 | 4.3533 |
| (0.167, −0.333, 0.167) | 2.4456 | 2.6262 | 2.6761 | 3.6867 | 4.0277 | 4.3425 |
| (0, 0, 0) | 2.5018 | 2.6253 | 2.6849 | 3.6870 | 4.0222 | 4.3889 |
| (0.167, 0.5, 0) | 2.4561 | 2.6158 | 2.6783 | 3.6870 | 4.0218 | 4.3122 |
| (0.167, −0.333, 0) | 2.4668 | 2.6222 | 2.6781 | 3.6870 | 4.0221 | 4.3245 |
| (0.167, −0.333, 0.333) | 2.4083 | 2.6212 | 2.6680 | 3.6870 | 4.0428 | 4.3671 |
| (0, 0, 0.167) | 2.4936 | 2.6218 | 2.6785 | 3.6874 | 4.0305 | 4.4051 |
| (0.167, 0.5, 0.5) | 2.3662 | 2.6095 | 2.6646 | 3.6875 | 4.0507 | 4.3587 |
| (0.167, 0.5, −0.167) | 2.4372 | 2.6138 | 2.6728 | 3.6876 | 4.0291 | 4.3214 |
| (0.167, −0.333, −0.167) | 2.4539 | 2.6159 | 2.6723 | 3.6877 | 4.0311 | 4.3329 |
| (0, 0, 0.333) | 2.4737 | 2.6128 | 2.6651 | 3.6878 | 4.0472 | 4.4358 |
| (0.167, −0.333, 0.5) | 2.3928 | 2.6110 | 2.6631 | 3.6878 | 4.0521 | 4.3715 |
| (0.167, 0.5, −0.333) | 2.3952 | 2.6102 | 2.6661 | 3.6879 | 4.0434 | 4.3438 |
| (0, 0, 0.5) | 2.4625 | 2.6065 | 2.6588 | 3.6880 | 4.0557 | 4.4506 |
| (0.167, −0.333, −0.333) | 2.4162 | 2.6105 | 2.6647 | 3.6881 | 4.0461 | 4.3555 |
| (0.167, 0.333, 0.167) | 2.4580 | 2.6152 | 2.6743 | 3.6894 | 4.0298 | 4.3535 |
| (0.167, 0.333, 0.333) | 2.4193 | 2.6126 | 2.6662 | 3.6897 | 4.0449 | 4.3785 |
| (0.167, 0.333, 0) | 2.4714 | 2.6164 | 2.6761 | 3.6899 | 4.0213 | 4.3364 |
| (0.167, −0.167, 0) | 2.4841 | 2.6282 | 2.6746 | 3.6900 | 4.0217 | 4.3612 |
| (0.167, −0.167, 0.167) | 2.4697 | 2.6300 | 2.6719 | 3.6900 | 4.0282 | 4.3810 |
| (0.167, 0.333, 0.5) | 2.3987 | 2.6079 | 2.6610 | 3.6904 | 4.0515 | 4.3844 |
| (0.167, −0.167, 0.333) | 2.4449 | 2.6217 | 2.6618 | 3.6904 | 4.0446 | 4.4073 |
| (0.167, 0.333, −0.167) | 2.4527 | 2.6170 | 2.6698 | 3.6906 | 4.0273 | 4.3462 |
| (0.167, −0.167, −0.167) | 2.4761 | 2.6203 | 2.6673 | 3.6906 | 4.0313 | 4.3697 |
| (0.167, 0.333, −0.333) | 2.4192 | 2.6116 | 2.6626 | 3.6908 | 4.0425 | 4.3692 |
| (0.167, −0.167, 0.5) | 2.4351 | 2.6102 | 2.6554 | 3.6908 | 4.0544 | 4.4109 |
| (0.167, −0.167, −0.333) | 2.4510 | 2.6113 | 2.6576 | 3.6910 | 4.0477 | 4.3933 |
| (0.167, 0.167, 0.167) | 2.4797 | 2.6185 | 2.6705 | 3.6926 | 4.0304 | 4.3929 |
| (0.167, 0, 0.167) | 2.4820 | 2.6256 | 2.6684 | 3.6928 | 4.0295 | 4.4073 |
| (0.167, 0.167, 0) | 2.4874 | 2.6228 | 2.6726 | 3.6928 | 4.0208 | 4.3741 |
| (0.167, 0, 0) | 2.4905 | 2.6280 | 2.6715 | 3.6929 | 4.0211 | 4.3871 |
| (0.167, 0.167, 0.333) | 2.4527 | 2.6122 | 2.6602 | 3.6930 | 4.0469 | 4.4192 |
| (0.167, 0, 0.333) | 2.4613 | 2.6165 | 2.6570 | 3.6933 | 4.0467 | 4.4343 |
| (0.167, 0, −0.167) | 2.4817 | 2.6228 | 2.6629 | 3.6934 | 4.0297 | 4.3958 |
| (0.167, 0.167, −0.167) | 2.4734 | 2.6219 | 2.6647 | 3.6934 | 4.0276 | 4.3835 |
| (0.167, 0.167, 0.5) | 2.4356 | 2.6069 | 2.6535 | 3.6935 | 4.0539 | 4.4240 |
| (0.167, 0, 0.5) | 2.4500 | 2.6076 | 2.6495 | 3.6937 | 4.0553 | 4.4379 |
| (0.167, 0.167, −0.333) | 2.4487 | 2.6131 | 2.6554 | 3.6937 | 4.0442 | 4.4073 |
| (0.167, 0, −0.333) | 2.4615 | 2.6122 | 2.6518 | 3.6938 | 4.0467 | 4.4198 |
| (0.333, 0.5, 0.333) | 2.3804 | 2.6090 | 2.6418 | 3.6964 | 4.0425 | 4.3569 |
| (0.333, 0.5, 0.167) | 2.4259 | 2.6106 | 2.6461 | 3.6965 | 4.0277 | 4.3398 |
| (0.333, −0.333, 0.167) | 2.4289 | 2.6218 | 2.6464 | 3.6967 | 4.0264 | 4.3501 |
| (0.333, −0.333, 0.333) | 2.3918 | 2.6160 | 2.6420 | 3.6967 | 4.0419 | 4.3670 |
| (0.333, 0.5, 0.5) | 2.3572 | 2.6023 | 2.6386 | 3.6970 | 4.0503 | 4.3587 |
| (0.333, 0.5, 0) | 2.4470 | 2.6073 | 2.6458 | 3.6972 | 4.0208 | 4.3251 |
| (0.333, −0.333, 0) | 2.4509 | 2.6176 | 2.6465 | 3.6973 | 4.0207 | 4.3340 |
| (0.333, −0.333, 0.5) | 2.3790 | 2.6051 | 2.6386 | 3.6973 | 4.0517 | 4.3668 |
| (0.333, 0.5, −0.333) | 2.3865 | 2.6020 | 2.6386 | 3.6977 | 4.0430 | 4.3471 |
| (0.333, 0.5, −0.167) | 2.4288 | 2.6049 | 2.6418 | 3.6978 | 4.0282 | 4.3308 |
| (0.333, −0.333, −0.333) | 2.4049 | 2.6037 | 2.6383 | 3.6979 | 4.0456 | 4.3541 |
| (0.333, −0.333, −0.167) | 2.4400 | 2.6098 | 2.6421 | 3.6979 | 4.0300 | 4.3381 |
| (0.333, 0.333, 0.167) | 2.4440 | 2.6095 | 2.6440 | 3.6994 | 4.0289 | 4.3611 |
| (0.333, 0.333, 0.333) | 2.4057 | 2.6068 | 2.6392 | 3.6994 | 4.0444 | 4.3778 |
| (0.333, −0.167, 0.167) | 2.4459 | 2.6304 | 2.6429 | 3.6998 | 4.0263 | 4.3831 |
| (0.333, 0.333, 0.5) | 2.3810 | 2.6024 | 2.6358 | 3.6999 | 4.0511 | 4.3801 |
| (0.333, −0.167, 0.333) | 2.4219 | 2.6200 | 2.6374 | 3.6999 | 4.0434 | 4.3990 |
| (0.333, 0.333, 0) | 2.4564 | 2.6114 | 2.6435 | 3.7000 | 4.0199 | 4.3474 |
| (0.333, −0.167, 0) | 2.4604 | 2.6297 | 2.6432 | 3.7002 | 4.0196 | 4.3657 |
| (0.333, −0.167, 0.5) | 2.4149 | 2.6069 | 2.6329 | 3.7003 | 4.0537 | 4.3966 |
| (0.333, 0.333, −0.333) | 2.4005 | 2.6057 | 2.6356 | 3.7004 | 4.0416 | 4.3695 |
| (0.333, 0.333, −0.167) | 2.4363 | 2.6116 | 2.6387 | 3.7005 | 4.0260 | 4.3537 |
| (0.333, −0.167, −0.167) | 2.4537 | 2.6207 | 2.6371 | 3.7005 | 4.0299 | 4.3685 |
| (0.333, −0.167, −0.333) | 2.4318 | 2.6086 | 2.6323 | 3.7006 | 4.0468 | 4.3835 |
| (0.5, 0.5, 0.5) | 2.3557 | 2.5983 | 2.6214 | 3.7009 | 4.0501 | 4.3607 |
| (0.5, 0.5, 0.333) | 2.3803 | 2.6012 | 2.6224 | 3.7010 | 4.0425 | 4.3558 |
| (0.5, 0.5, 0.167) | 2.4231 | 2.6029 | 2.6246 | 3.7012 | 4.0274 | 4.3432 |
| (0.5, 0.5, 0) | 2.4426 | 2.6020 | 2.6254 | 3.7013 | 4.0202 | 4.3353 |
| (0.5, 0.333, 0.5) | 2.3750 | 2.6000 | 2.6212 | 3.7023 | 4.0512 | 4.3734 |
| (0.333, 0.167, 0.167) | 2.4578 | 2.6191 | 2.6401 | 3.7024 | 4.0289 | 4.3950 |
| (0.333, 0.167, 0.333) | 2.4320 | 2.6111 | 2.6339 | 3.7024 | 4.0459 | 4.4100 |
| (0.5, 0.333, 0.333) | 2.3996 | 2.6014 | 2.6215 | 3.7024 | 4.0447 | 4.3672 |
| (0.5, 0.333, −0.333) | 2.3887 | 2.6070 | 2.6226 | 3.7024 | 4.0413 | 4.3707 |
| (0.333, 0, 0.167) | 2.4567 | 2.6283 | 2.6390 | 3.7025 | 4.0274 | 4.4071 |
| (0.5, 0.333, 0.167) | 2.4347 | 2.6062 | 2.6240 | 3.7026 | 4.0289 | 4.3555 |
| (0.5, 0.333, −0.167) | 2.4234 | 2.6132 | 2.6240 | 3.7026 | 4.0253 | 4.3591 |
| (0.333, 0, 0.333) | 2.4375 | 2.6176 | 2.6316 | 3.7027 | 4.0454 | 4.4215 |
| (0.333, 0.167, 0) | 2.4641 | 2.6241 | 2.6401 | 3.7028 | 4.0188 | 4.3809 |
| (0.333, 0.167, 0.5) | 2.4141 | 2.6044 | 2.6300 | 3.7028 | 4.0531 | 4.4104 |
| (0.5, 0.333, 0) | 2.4450 | 2.6113 | 2.6249 | 3.7028 | 4.0195 | 4.3497 |
| (0.333, 0, 0) | 2.4646 | 2.6308 | 2.6408 | 3.7029 | 4.0187 | 4.3908 |
| (0.333, 0, 0.5) | 2.4281 | 2.6064 | 2.6270 | 3.7030 | 4.0544 | 4.4191 |
| (0.333, 0.167, −0.333) | 2.4248 | 2.6106 | 2.6301 | 3.7032 | 4.0429 | 4.4002 |
| (0.333, 0.167, −0.167) | 2.4493 | 2.6223 | 2.6340 | 3.7032 | 4.0257 | 4.3859 |
| (0.333, 0, −0.333) | 2.4385 | 2.6118 | 2.6270 | 3.7033 | 4.0455 | 4.4074 |
| (0.333, 0, −0.167) | 2.4559 | 2.6258 | 2.6324 | 3.7033 | 4.0276 | 4.3938 |
| (0.5, 0.167, 0.5) | 2.4058 | 2.6012 | 2.6189 | 3.7053 | 4.0529 | 4.3992 |
| (0.5, 0.167, −0.333) | 2.4124 | 2.6087 | 2.6229 | 3.7053 | 4.0424 | 4.3985 |
| (0.5, 0.167, 0.333) | 2.4222 | 2.6063 | 2.6186 | 3.7054 | 4.0459 | 4.3942 |
| (0.5, 0.167, 0.167) | 2.4431 | 2.6179 | 2.6214 | 3.7055 | 4.0285 | 4.3850 |
| (0.5, 0.167, −0.167) | 2.4337 | 2.6173 | 2.6287 | 3.7055 | 4.0249 | 4.3896 |
| (0.5, 0.167, 0) | 2.4478 | 2.6207 | 2.6283 | 3.7056 | 4.0180 | 4.3807 |
| (0.5, 0, 0.333) | 2.4267 | 2.6069 | 2.6204 | 3.7068 | 4.0446 | 4.4108 |
| (0.5, 0, 0.5) | 2.4184 | 2.6003 | 2.6170 | 3.7068 | 4.0539 | 4.4125 |
| (0.5, 0, 0) | 2.4484 | 2.6179 | 2.6352 | 3.7070 | 4.0173 | 4.3980 |
| (0.5, 0, 0.167) | 2.4417 | 2.6153 | 2.6299 | 3.7070 | 4.0264 | 4.4037 |

BoltzTraP2 returned 2.6915 eV for the valence band's top and 3.6807 eV for the conduction band's bottom. Their difference is a gap of 0.989 eV, against 0.408 eV in the run that relaxed the cell, which had rVV10 and other settings, and no Hubbard term. The gap is left as it is, with no hybrid's correction.

A series can swing between its points, so 28 further k-points beside the edges were calculated and kept out of the fit:

| k | V1 calculated | V1 fitted | C1 calculated | C1 fitted |
| --- | --- | --- | --- | --- |
| (0.005, 0.155, −0.007) | 2.6867 | 2.6867 | 3.6858 | 3.6858 |
| (−0.026, 0.158, 0.019) | 2.6865 | 2.6866 | 3.6856 | 3.6855 |
| (−0.016, 0.199, −0.047) | 2.6873 | 2.6873 | 3.6849 | 3.6849 |
| (−0.068, 0.226, 0.038) | 2.6860 | 2.6863 | 3.6849 | 3.6848 |
| (0.005, 0.322, −0.007) | 2.6902 | 2.6901 | 3.6827 | 3.6827 |
| (−0.026, 0.325, 0.019) | 2.6900 | 2.6901 | 3.6825 | 3.6824 |
| (−0.016, 0.365, −0.047) | 2.6905 | 2.6905 | 3.6818 | 3.6818 |
| (−0.068, 0.392, 0.038) | 2.6886 | 2.6887 | 3.6822 | 3.6822 |
| (0.005, 0.322, 0.159) | 2.6859 | 2.6859 | 3.6828 | 3.6828 |
| (−0.026, 0.325, 0.185) | 2.6839 | 2.6840 | 3.6827 | 3.6828 |
| (−0.016, 0.365, 0.12) | 2.6882 | 2.6882 | 3.6820 | 3.6820 |
| (−0.068, 0.392, 0.205) | 2.6819 | 2.6819 | 3.6827 | 3.6827 |
| (0.005, 0.488, −0.007) | 2.6915 | 2.6915 | 3.6807 | 3.6807 |
| (−0.026, 0.491, 0.019) | 2.6911 | 2.6911 | 3.6809 | 3.6809 |
| (−0.016, −0.468, −0.047) | 2.6910 | 2.6910 | 3.6809 | 3.6809 |
| (−0.068, −0.441, 0.038) | 2.6885 | 2.6884 | 3.6826 | 3.6826 |
| (0.005, 0.488, 0.159) | 2.6876 | 2.6876 | 3.6810 | 3.6810 |
| (−0.026, 0.491, 0.185) | 2.6856 | 2.6856 | 3.6814 | 3.6813 |
| (−0.016, −0.468, 0.12) | 2.6888 | 2.6889 | 3.6811 | 3.6811 |
| (−0.068, −0.441, 0.205) | 2.6817 | 2.6818 | 3.6830 | 3.6830 |
| (0.005, 0.488, 0.326) | 2.6789 | 2.6788 | 3.6814 | 3.6813 |
| (−0.026, 0.491, 0.352) | 2.6771 | 2.6771 | 3.6816 | 3.6816 |
| (−0.016, −0.468, 0.286) | 2.6803 | 2.6803 | 3.6815 | 3.6815 |
| (−0.068, −0.441, 0.371) | 2.6739 | 2.6741 | 3.6832 | 3.6833 |
| (0.005, 0.488, 0.493) | 2.6745 | 2.6746 | 3.6815 | 3.6815 |
| (−0.026, 0.491, −0.481) | 2.6744 | 2.6744 | 3.6817 | 3.6817 |
| (−0.016, −0.468, 0.453) | 2.6746 | 2.6746 | 3.6817 | 3.6817 |
| (−0.068, −0.441, −0.462) | 2.6727 | 2.6727 | 3.6830 | 3.6831 |

Over all the bands, weighted by how near each level is to its edge, the root mean square miss is 0.1 meV. The series doesn't overshoot the calculated edges.

### Valleys and band edges

A valley is a minimum of a band's distance from the gap. Minima with a barrier of under 15 meV between them count as one valley, which is placed at a point of symmetry if it holds one, and its depth is that of its lowest point. These lie within 0.3 eV of their edge. Copies are those that symmetry makes, less any that are joined in that way, and more copies or bands hold more carriers at the same energy. Each band here holds one electron to a cell, since the two spins are counted apart.

| Carriers | k | Depth (eV) | Copies | Bands |
| --- | --- | --- | --- | --- |
| holes | (0, 0.5, 0) | 0.000 | 1 | 1 |
| holes | (0, 0, 0) | 0.058 | 1 | 1 |
| holes | (0, 0, 0) | 0.190 | 1 | 1 |
| electrons | (0, 0.5, 0) | 0.000 | 1 | 1 |

The highest valence band is 0.07 eV wide among the calculated points, and the lowest conduction band 0.03 eV.

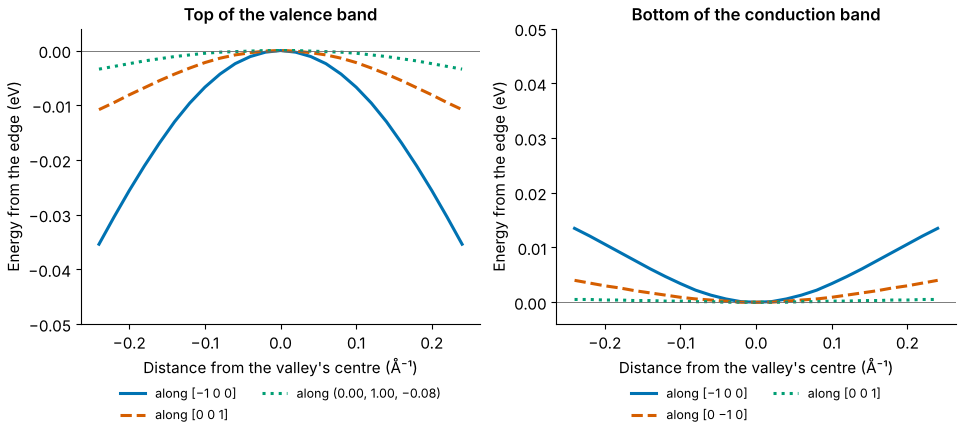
The interpolated bands of Co3Mo5F26 (S73) near each edge, in r²SCAN+U, along the three principal axes of that side's conductivity. Thick lines are the band at the edge, and thin ones any of the next three that come into view. The two panels have their own scales.

The band at the holes' edge, in eV from that edge, through k = (0, 0.5, 0):

| Distance (Å⁻¹) | Along [−1 0 0] | Along [0 0 1] | Along (0.00, 1.00, −0.08) |
| --- | --- | --- | --- |
| −0.24 | −0.0354 | −0.0108 | −0.0034 |
| −0.22 | −0.0304 | −0.0095 | −0.0029 |
| −0.20 | −0.0256 | −0.0081 | −0.0024 |
| −0.18 | −0.0211 | −0.0068 | −0.0019 |
| −0.16 | −0.0169 | −0.0055 | −0.0015 |
| −0.14 | −0.0130 | −0.0043 | −0.0011 |
| −0.12 | −0.0096 | −0.0032 | −0.0008 |
| −0.10 | −0.0067 | −0.0022 | −0.0005 |
| −0.08 | −0.0043 | −0.0014 | −0.0003 |
| −0.06 | −0.0024 | −0.0008 | −0.0002 |
| −0.04 | −0.0011 | −0.0004 | −0.0001 |
| −0.02 | −0.0003 | −0.0001 | 0.0000 |
| 0.00 | 0.0000 | 0.0000 | 0.0000 |
| 0.02 | −0.0003 | −0.0001 | 0.0000 |
| 0.04 | −0.0011 | −0.0004 | −0.0001 |
| 0.06 | −0.0024 | −0.0008 | −0.0002 |
| 0.08 | −0.0043 | −0.0014 | −0.0003 |
| 0.10 | −0.0067 | −0.0022 | −0.0005 |
| 0.12 | −0.0096 | −0.0032 | −0.0008 |
| 0.14 | −0.0130 | −0.0043 | −0.0011 |
| 0.16 | −0.0169 | −0.0055 | −0.0015 |
| 0.18 | −0.0211 | −0.0068 | −0.0019 |
| 0.20 | −0.0256 | −0.0081 | −0.0024 |
| 0.22 | −0.0304 | −0.0095 | −0.0029 |
| 0.24 | −0.0354 | −0.0108 | −0.0034 |

Its rise is its mean move away from the gap at ±0.04 Å⁻¹, and a parabola has m/mₑ = 3.81 eV Å² × k² over that rise. These masses are the fitted series' at this one point, and the next section's average over all the warm carriers.

| Along | Rise (meV) | Mass (mₑ) |
| --- | --- | --- |
| [−1 0 0] | 1.10 | 5.5 |
| [0 0 1] | 0.40 | 15 |
| (0.00, 1.00, −0.08) | 0.10 | flat |

The band at the electrons' edge, in eV from that edge, through k = (0, 0.5, 0):

| Distance (Å⁻¹) | Along [−1 0 0] | Along [0 −1 0] | Along [0 0 1] |
| --- | --- | --- | --- |
| −0.24 | 0.0135 | 0.0040 | 0.0005 |
| −0.22 | 0.0121 | 0.0035 | 0.0005 |
| −0.20 | 0.0106 | 0.0030 | 0.0004 |
| −0.18 | 0.0091 | 0.0026 | 0.0004 |
| −0.16 | 0.0076 | 0.0021 | 0.0003 |
| −0.14 | 0.0061 | 0.0017 | 0.0003 |
| −0.12 | 0.0047 | 0.0013 | 0.0002 |
| −0.10 | 0.0034 | 0.0009 | 0.0002 |
| −0.08 | 0.0022 | 0.0006 | 0.0001 |
| −0.06 | 0.0013 | 0.0004 | 0.0001 |
| −0.04 | 0.0006 | 0.0002 | 0.0000 |
| −0.02 | 0.0001 | 0.0000 | 0.0000 |
| 0.00 | 0.0000 | 0.0000 | 0.0000 |
| 0.02 | 0.0001 | 0.0000 | 0.0000 |
| 0.04 | 0.0006 | 0.0002 | 0.0000 |
| 0.06 | 0.0013 | 0.0004 | 0.0001 |
| 0.08 | 0.0022 | 0.0006 | 0.0001 |
| 0.10 | 0.0034 | 0.0009 | 0.0002 |
| 0.12 | 0.0047 | 0.0013 | 0.0002 |
| 0.14 | 0.0061 | 0.0017 | 0.0003 |
| 0.16 | 0.0076 | 0.0021 | 0.0003 |
| 0.18 | 0.0091 | 0.0026 | 0.0004 |
| 0.20 | 0.0106 | 0.0030 | 0.0004 |
| 0.22 | 0.0121 | 0.0035 | 0.0005 |
| 0.24 | 0.0135 | 0.0040 | 0.0005 |

Its rises and masses are found in the same way.

| Along | Rise (meV) | Mass (mₑ) |
| --- | --- | --- |
| [−1 0 0] | 0.60 | 10 |
| [0 −1 0] | 0.20 | flat |
| [0 0 1] | 0.00 | flat |

### Effective masses

The mass that counts for conduction averages over every valley and band that the carriers occupy. With one time τ between collisions, σ = ne²τ/m, so the calculated σ/τ and n give the tensor 1/m without any knowledge of τ.

For holes at 300 K, BoltzTraP2 returned these densities and conductivities, with σ/τ in 10¹⁶ S/(m s):

| Fermi level into the band (eV) | Holes per cm³ | xx | xy | xz | yy | yz | zz |
| --- | --- | --- | --- | --- | --- | --- | --- |
| −0.290 | 1.09×10¹⁶ | 0.0025 | 0.0000 | 0.0000 | 0.0001 | 0.0000 | 0.0004 |
| −0.270 | 2.36×10¹⁶ | 0.0055 | 0.0000 | 0.0000 | 0.0003 | 0.0000 | 0.0008 |
| −0.250 | 5.12×10¹⁶ | 0.0119 | 0.0000 | 0.0000 | 0.0007 | 0.0001 | 0.0017 |
| −0.230 | 1.11×10¹⁷ | 0.0259 | 0.0001 | 0.0000 | 0.0014 | 0.0002 | 0.0036 |
| −0.210 | 2.40×10¹⁷ | 0.0561 | 0.0001 | 0.0001 | 0.0031 | 0.0004 | 0.0079 |
| −0.190 | 5.21×10¹⁷ | 0.1216 | 0.0003 | 0.0002 | 0.0066 | 0.0008 | 0.0171 |
| −0.170 | 1.13×10¹⁸ | 0.2634 | 0.0007 | 0.0004 | 0.0144 | 0.0017 | 0.0370 |
| −0.150 | 2.45×10¹⁸ | 0.5704 | 0.0014 | 0.0009 | 0.0312 | 0.0037 | 0.0801 |
| −0.130 | 5.30×10¹⁸ | 1.2335 | 0.0031 | 0.0020 | 0.0675 | 0.0081 | 0.1732 |
| −0.110 | 1.14×10¹⁹ | 2.6602 | 0.0067 | 0.0044 | 0.1456 | 0.0174 | 0.3730 |
| −0.090 | 2.47×10¹⁹ | 5.7033 | 0.0144 | 0.0103 | 0.3124 | 0.0376 | 0.7975 |
| −0.070 | 5.27×10¹⁹ | 12.0768 | 0.0306 | 0.0253 | 0.6629 | 0.0808 | 1.6788 |

Between those rows, the 1.0×10¹⁷ holes per cm³ of a net doping of 10¹⁷ have this σ/τ, in the same unit:

```
    0.023331     0.000058     0.000036
    0.000058     0.001274     0.000152
    0.000036     0.000152     0.003276
```

Dividing by ne²/mₑ = 0.2818, also in that unit, gives 1/m in 1/mₑ:

```
    0.08280     0.00021     0.00013
    0.00021     0.00452     0.00054
    0.00013     0.00054     0.01163
```

Its principal masses are 12 along [1 0 0], over 30 along [0 0 1] and over 30 along (0.00, 1.00, −0.08). The conductivity mass of grains side by side is their harmonic mean, 30.3 mₑ, which says only that the band is flat and its carriers are localised. The Fermi level lies 0.233 eV from the edge, inside the gap, where one parabolic band of free electrons would hold 3.09×10¹⁵ per cm³. The density-of-states mass is therefore (1.00×10¹⁷/3.09×10¹⁵)^(2/3) = 10.1 mₑ.

With four different tenths of the k-points left out of the fit, though never the two at the edges, the conductivity mass is 30.24, 30.41, 30.35 and 30.32. Its largest change, 0.091 mₑ, is taken as the error from the sampling.

For electrons at 300 K, BoltzTraP2 returned these densities and conductivities, with σ/τ in 10¹⁶ S/(m s):

| Fermi level into the band (eV) | Electrons per cm³ | xx | xy | xz | yy | yz | zz |
| --- | --- | --- | --- | --- | --- | --- | --- |
| −0.299 | 1.34×10¹⁶ | 0.0006 | 0.0000 | 0.0000 | 0.0001 | 0.0000 | 0.0000 |
| −0.279 | 2.91×10¹⁶ | 0.0012 | 0.0000 | 0.0000 | 0.0001 | 0.0000 | 0.0000 |
| −0.259 | 6.30×10¹⁶ | 0.0026 | 0.0000 | 0.0000 | 0.0003 | 0.0000 | 0.0000 |
| −0.239 | 1.37×10¹⁷ | 0.0056 | 0.0000 | 0.0001 | 0.0006 | 0.0000 | 0.0000 |
| −0.219 | 2.96×10¹⁷ | 0.0122 | 0.0001 | 0.0002 | 0.0013 | 0.0000 | 0.0000 |
| −0.199 | 6.41×10¹⁷ | 0.0264 | 0.0002 | 0.0003 | 0.0028 | 0.0000 | 0.0001 |
| −0.179 | 1.39×10¹⁸ | 0.0571 | 0.0004 | 0.0007 | 0.0060 | 0.0000 | 0.0002 |
| −0.159 | 3.01×10¹⁸ | 0.1236 | 0.0008 | 0.0015 | 0.0130 | 0.0000 | 0.0004 |
| −0.139 | 6.51×10¹⁸ | 0.2670 | 0.0017 | 0.0033 | 0.0281 | 0.0000 | 0.0008 |
| −0.119 | 1.41×10¹⁹ | 0.5749 | 0.0037 | 0.0071 | 0.0606 | 0.0001 | 0.0018 |
| −0.099 | 3.03×10¹⁹ | 1.2279 | 0.0080 | 0.0152 | 0.1294 | 0.0001 | 0.0038 |
| −0.079 | 6.46×10¹⁹ | 2.5794 | 0.0175 | 0.0320 | 0.2715 | 0.0002 | 0.0080 |

Between those rows, the 1.0×10¹⁷ electrons per cm³ of a net doping of 10¹⁷ have this σ/τ, in the same unit:

```
    0.004111     0.000026     0.000051
    0.000026     0.000433     0.000000
    0.000051     0.000000     0.000013
```

Dividing by ne²/mₑ = 0.2818, also in that unit, gives 1/m in 1/mₑ:

```
    0.01459     0.00009     0.00018
    0.00009     0.00154     0.00000
    0.00018     0.00000     0.00005
```

Its principal masses are over 30 along [1 0 0], over 30 along [0 1 0] and over 30 along [0 0 1]. The conductivity mass of grains side by side is their harmonic mean, 186 mₑ, which says only that the band is flat and its carriers are localised. The Fermi level lies 0.247 eV from the edge, inside the gap, where one parabolic band of free electrons would hold 1.76×10¹⁵ per cm³. The density-of-states mass is therefore (1.00×10¹⁷/1.76×10¹⁵)^(2/3) = 14.8 mₑ.

With four different tenths of the k-points left out of the fit, though never the two at the edges, the conductivity mass is 186.2, 185.5, 185.7 and 185.9. Its largest change, 0.69 mₑ, is taken as the error from the sampling. BoltzTraP2's four fits and sums, for both carriers, took 14 s on 4 CPUs (Intel Xeon).

Hotter carriers reach further from the edge, where a band is no longer a parabola and other valleys begin:

| Carriers | T (K) | Lightest | Middle | Heaviest | Conductivity mass | Density-of-states mass |
| --- | --- | --- | --- | --- | --- | --- |
| holes | 300 | 12.1 | over 30 | over 30 | over 30 | 10.1 |
| holes | 600 | 26.2 | over 30 | over 30 | over 30 | 8.46 |
| holes | 900 | over 30 | over 30 | over 30 | over 30 | 7.13 |
| electrons | 300 | over 30 | over 30 | over 30 | over 30 | 14.8 |
| electrons | 600 | over 30 | over 30 | over 30 | over 30 | 8.69 |
| electrons | 900 | over 30 | over 30 | over 30 | over 30 | 6.18 |

### The undoped crystal

A band holds carriers as N = 2(m kT/2πħ²)^(3/2) levels at its edge would, with m the density-of-states mass above. Heat then excites nᵢ = √(N_c N_v) exp(−E_g/2kT) of each kind. The gap is 0.989 eV, as these bands have it, and is kept at its value for atoms at rest.

| T (K) | N_c (per cm³) | N_v (per cm³) | E_g/2kT | nᵢ (per cm³) | Fermi level above the valence top (eV) |
| --- | --- | --- | --- | --- | --- |
| 300 | 1.42×10²¹ | 8.11×10²⁰ | 19.13 | 5.28×10¹² | 0.487 |
| 600 | 1.82×10²¹ | 1.75×10²¹ | 9.57 | 1.25×10¹⁷ | 0.494 |
| 900 | 2.00×10²¹ | 2.48×10²¹ | 6.38 | 3.79×10¹⁸ | 0.503 |

### Limits

A mass's error bar is its largest change when a tenth of the k-points is left out of the fit. That covers the sampling alone, and not the functional or the model. Spin–orbit coupling is left out of S73, though heavy elements make up much of a band edge in the run that relaxed the cell, so that side's mass is uncertain. Any open shell's filling is the one in which the run settled, and wasn't compared with others. No Boltzmann mobility is given. Moments that heat has disordered would scatter the carriers and change their bands, which this calculation leaves out. Whether the crystal can be doped is a question for its defects.

## Thermoelectric transport in Co3Mo5F26 (S73)

The bands are VASP's, in r²SCAN, with a Hubbard U where the polymorph has one.

The values are those of state S73, which stands for the polymorph. The bands, and any rates of scattering, are those of the calculation of the carriers.

### From the bands alone

The Seebeck coefficient S is the mean entropy that a carrier takes with it, over its charge. It depends on how the time between collisions changes with energy, and not on its size, so with few carriers, all of one kind, the bands nearly settle it. Rigid bands are filled to each doping. Two simple models show how much it hangs on the scattering: one time for all carriers, and a rate in proportion to the density of states, as sound waves give. σ/τ is the conductivity for each second of that one time. A mean S is tr(σS)/tr σ, in which each direction counts by its conductivity, so off-diagonal terms can put it outside the three entries shown. The second model's rate can turn the sign of S, which is that model's doing and no prediction. Where heat excites about as many carriers as the doping gives, electrons and holes cancel in S, which then hangs on the gap and on the ratio of their times.

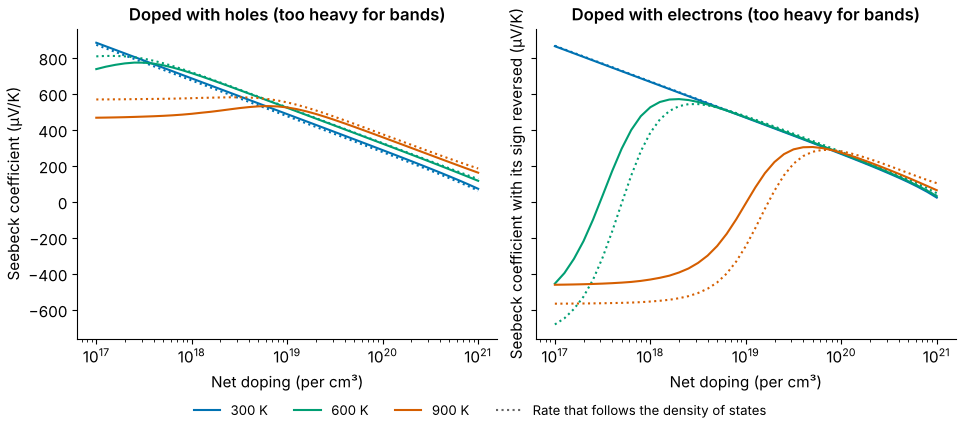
The Seebeck coefficient of Co3Mo5F26 (S73) from its bands alone, for grains side by side. Solid lines give every carrier the same time between collisions, and dotted ones a rate of scattering in proportion to the density of states. Where the carriers are too heavy for bands, the values are only formal.

With holes, which are too heavy for band transport, so that these are formal values, BoltzTraP2's sums give the following, with S in μV/K:

| T (K) | Net doping per cm³ | Fermi level into the band (eV) | S xx | S yy | S zz | Mean S | Mean S in the second model | σ/τ (S/(m s)) |
| --- | --- | --- | --- | --- | --- | --- | --- | --- |
| 300 | 10¹⁷ | −0.233 | +884 | +908 | +873 | +884 | +872 | 9.29×10¹³ |
| 300 | 3×10¹⁷ | −0.204 | +789 | +814 | +779 | +789 | +778 | 2.79×10¹⁴ |
| 300 | 10¹⁸ | −0.173 | +685 | +710 | +675 | +685 | +674 | 9.29×10¹⁴ |
| 300 | 3×10¹⁸ | −0.145 | +591 | +616 | +580 | +591 | +579 | 2.79×10¹⁵ |
| 300 | 10¹⁹ | −0.114 | +487 | +512 | +477 | +487 | +475 | 9.26×10¹⁵ |
| 300 | 3×10¹⁹ | −0.085 | +392 | +417 | +382 | +392 | +380 | 2.76×10¹⁶ |
| 300 | 10²⁰ | −0.053 | +287 | +313 | +278 | +287 | +276 | 8.96×10¹⁶ |
| 300 | 3×10²⁰ | −0.022 | +188 | +218 | +184 | +189 | +178 | 2.49×10¹⁷ |
| 300 | 10²¹ | +0.018 | +68 | +113 | +84 | +72 | +62 | 6.15×10¹⁷ |
| 600 | 10¹⁷ | −0.473 | +714 | +742 | +894 | +737 | +808 | 8.83×10¹³ |
| 600 | 3×10¹⁷ | −0.441 | +758 | +822 | +846 | +774 | +797 | 1.56×10¹⁴ |
| 600 | 10¹⁸ | −0.385 | +703 | +781 | +755 | +715 | +720 | 4.51×10¹⁴ |
| 600 | 3×10¹⁸ | −0.329 | +614 | +694 | +662 | +625 | +628 | 1.33×10¹⁵ |
| 600 | 10¹⁹ | −0.267 | +511 | +591 | +558 | +522 | +524 | 4.42×10¹⁵ |
| 600 | 3×10¹⁹ | −0.210 | +416 | +497 | +464 | +427 | +430 | 1.32×10¹⁶ |
| 600 | 10²⁰ | −0.146 | +311 | +394 | +361 | +323 | +326 | 4.30×10¹⁶ |
| 600 | 3×10²⁰ | −0.087 | +213 | +301 | +268 | +226 | +230 | 1.22×10¹⁷ |
| 600 | 10²¹ | −0.014 | +97 | +207 | +175 | +116 | +126 | 3.25×10¹⁷ |
| 900 | 10¹⁷ | −0.502 | +420 | +547 | +659 | +467 | +569 | 1.34×10¹⁵ |
| 900 | 3×10¹⁷ | −0.500 | +426 | +554 | +659 | +473 | +571 | 1.37×10¹⁵ |
| 900 | 10¹⁸ | −0.493 | +445 | +572 | +659 | +489 | +576 | 1.47×10¹⁵ |
| 900 | 3×10¹⁸ | −0.473 | +480 | +606 | +652 | +519 | +581 | 1.80×10¹⁵ |
| 900 | 10¹⁹ | −0.418 | +493 | +616 | +610 | +524 | +552 | 3.44×10¹⁵ |
| 900 | 3×10¹⁹ | −0.341 | +430 | +552 | +529 | +458 | +476 | 9.11×10¹⁵ |
| 900 | 10²⁰ | −0.247 | +330 | +453 | +428 | +358 | +375 | 2.94×10¹⁶ |
| 900 | 3×10²⁰ | −0.159 | +234 | +360 | +337 | +264 | +282 | 8.44×10¹⁶ |
| 900 | 10²¹ | −0.053 | +122 | +262 | +243 | +162 | +185 | 2.42×10¹⁷ |

With four different tenths of the k-points left out of the fit, the mean S at 300 K and 10¹⁹ holes per cm³ is +486.7, +486.5, +486.7 and +486.4.

With electrons, which are too heavy for band transport, so that these are formal values, BoltzTraP2's sums give the following, with S in μV/K:

| T (K) | Net doping per cm³ | Fermi level into the band (eV) | S xx | S yy | S zz | Mean S | Mean S in the second model | σ/τ (S/(m s)) |
| --- | --- | --- | --- | --- | --- | --- | --- | --- |
| 300 | 10¹⁷ | −0.247 | −864 | −864 | −861 | −864 | −867 | 1.52×10¹³ |
| 300 | 3×10¹⁷ | −0.219 | −770 | −769 | −766 | −770 | −772 | 4.56×10¹³ |
| 300 | 10¹⁸ | −0.188 | −666 | −665 | −662 | −666 | −669 | 1.52×10¹⁴ |
| 300 | 3×10¹⁸ | −0.159 | −571 | −570 | −568 | −571 | −574 | 4.55×10¹⁴ |
| 300 | 10¹⁹ | −0.128 | −467 | −466 | −464 | −467 | −470 | 1.51×10¹⁵ |
| 300 | 3×10¹⁹ | −0.099 | −372 | −371 | −370 | −372 | −375 | 4.50×10¹⁵ |
| 300 | 10²⁰ | −0.067 | −265 | −265 | −264 | −265 | −269 | 1.45×10¹⁶ |
| 300 | 3×10²⁰ | −0.036 | −163 | −162 | −162 | −163 | −167 | 3.95×10¹⁶ |
| 300 | 10²¹ | +0.006 | −23 | −24 | −26 | −23 | −33 | 8.50×10¹⁶ |
| 600 | 10¹⁷ | −0.475 | +410 | +349 | +933 | +455 | +682 | 5.16×10¹³ |
| 600 | 3×10¹⁷ | −0.443 | −51 | −144 | +904 | −3 | +339 | 4.64×10¹³ |
| 600 | 10¹⁸ | −0.387 | −538 | −565 | +411 | −525 | −384 | 8.38×10¹³ |
| 600 | 3×10¹⁸ | −0.331 | −557 | −561 | −502 | −557 | −543 | 2.30×10¹⁴ |
| 600 | 10¹⁹ | −0.269 | −467 | −469 | −744 | −469 | −475 | 7.56×10¹⁴ |
| 600 | 3×10¹⁹ | −0.212 | −373 | −374 | −685 | −376 | −383 | 2.24×10¹⁵ |
| 600 | 10²⁰ | −0.148 | −267 | −268 | −591 | −269 | −277 | 7.25×10¹⁵ |
| 600 | 3×10²⁰ | −0.086 | −164 | −166 | −515 | −167 | −177 | 1.98×10¹⁶ |
| 600 | 10²¹ | −0.002 | −25 | −28 | −476 | −31 | −48 | 4.34×10¹⁶ |
| 900 | 10¹⁷ | −0.485 | +413 | +541 | +658 | +461 | +566 | 1.32×10¹⁵ |
| 900 | 3×10¹⁷ | −0.483 | +407 | +534 | +658 | +455 | +564 | 1.29×10¹⁵ |
| 900 | 10¹⁸ | −0.476 | +381 | +509 | +655 | +432 | +554 | 1.22×10¹⁵ |
| 900 | 3×10¹⁸ | −0.456 | +291 | +416 | +637 | +348 | +512 | 1.06×10¹⁵ |
| 900 | 10¹⁹ | −0.401 | −41 | +45 | +444 | +8 | +246 | 9.57×10¹⁴ |
| 900 | 3×10¹⁹ | −0.324 | −290 | −281 | −209 | −286 | −198 | 1.68×10¹⁵ |
| 900 | 10²⁰ | −0.229 | −260 | −276 | −565 | −273 | −281 | 4.97×10¹⁵ |
| 900 | 3×10²⁰ | −0.137 | −165 | −187 | −525 | −182 | −204 | 1.35×10¹⁶ |
| 900 | 10²¹ | −0.013 | −29 | −74 | −407 | −64 | −104 | 3.13×10¹⁶ |

With four different tenths of the k-points left out of the fit, the mean S at 300 K and 10¹⁹ electrons per cm³ is −467.3, −467.3, −467.3 and −467.3.

### Limits

The error bar on a Seebeck coefficient from the bands alone is its largest change when a tenth of the k-points is left out of the fit. That covers the sampling alone, and not the functional or the model. Spin–orbit coupling is left out of S73, though heavy elements make up much of a band edge in the run that relaxed the cell, so that side's mass is uncertain. U − J is 2.5 eV on Co d, as fixed by matching HSE06's moment in this compound; 1.3 eV on Mo d, as fixed by matching half of HSE06's gap in this compound. The moments were started opposed, as in the lowest of the calculated orders that fit this cell, and the cell ended with 1.0 μB. That state is kept at every temperature. That parts the two spins' edges by over 1.2 eV for holes and 1010 meV for electrons. Once heat disorders the moments both spins would count alike, which can double a band's effective density of states and add up to (k/e) ln 2 to the size of its Seebeck coefficient. Any open shell's filling is the one in which the run settled, and wasn't compared with others. No power factor is given. Moments that heat has disordered would scatter the carriers and change their bands, which this calculation leaves out. The holes are so heavy that they may hop, and the Seebeck coefficient of a band then doesn't apply. The electrons are so heavy that they may hop, and the Seebeck coefficient of a band then doesn't apply. The bands are taken as rigid, and as they are at 0 K. Whether the crystal can be doped so far, or survives these temperatures, isn't decided here.

## Molecular dynamics of Co3Mo5F26, polymorph S73

Classical molecular dynamics in a learned interatomic potential, by velocity Verlet with stochastic rescaling of the velocities and of the cell, which sample the constant-temperature, constant-pressure ensemble. It asks whether the structure survives heat, where it melts, and how its atoms move. The nuclei are classical, which overstates the heat capacity and the expansion of light or stiffly bound atoms near room temperature, and understates their motion. The potential has no explicit electrons or spins. The runs last tens of picoseconds in small boxes, so surviving them shows that nothing happens quickly, and says nothing of slow decomposition.

### The box

Relaxed again in the learned potential, the cell has 34 atoms, with a = 7.579, b = 7.589 and c = 7.646 Å, α = 88.7°, β = 84.4° and γ = 82.9°. Its volume is 12.775 Å³ per atom, 2.7% more than in r²SCAN+rVV10. This is the smallest cell with its shortest edges, and all directions below refer to it.

| Atom | Element | x | y | z |
| --- | --- | --- | --- | --- |
| 1 | F | 0.4718 | 0.6418 | 0.0601 |
| 2 | F | 0.7839 | 0.9869 | 0.0380 |
| 3 | F | 0.7543 | 0.3725 | 0.9430 |
| 4 | F | 0.2388 | 0.8389 | 0.5005 |
| 5 | F | 0.4218 | 0.1636 | 0.5426 |
| 6 | F | 0.0427 | 0.3998 | 0.7403 |
| 7 | F | 0.9160 | 0.4990 | 0.2461 |
| 8 | F | 0.2420 | 0.4658 | 0.4349 |
| 9 | F | 0.5496 | 0.8249 | 0.7567 |
| 10 | F | 0.7824 | 0.6836 | 0.9753 |
| 11 | F | 0.2896 | 0.9236 | 0.0684 |
| 12 | F | 0.5553 | 0.6340 | 0.4591 |
| 13 | F | 0.5031 | 0.1207 | 0.9457 |
| 14 | F | 0.5353 | 0.9193 | 0.2628 |
| 15 | F | 0.0118 | 0.2051 | 0.0548 |
| 16 | F | 0.2090 | 0.0256 | 0.7898 |
| 17 | F | 0.0154 | 0.8674 | 0.2275 |
| 18 | F | 0.9204 | 0.9689 | 0.7486 |
| 19 | F | 0.7439 | 0.3447 | 0.5483 |
| 20 | F | 0.0950 | 0.6905 | 0.9168 |
| 21 | F | 0.7408 | 0.9910 | 0.4788 |
| 22 | F | 0.0506 | 0.1552 | 0.4333 |
| 23 | F | 0.9314 | 0.6858 | 0.5456 |
| 24 | F | 0.2203 | 0.4138 | 0.0482 |
| 25 | F | 0.4355 | 0.4466 | 0.7436 |
| 26 | F | 0.5449 | 0.3355 | 0.2515 |
| 27 | Co | 0.4879 | 0.3826 | 0.9964 |
| 28 | Co | 0.9873 | 0.4218 | 0.4877 |
| 29 | Co | 0.4907 | 0.9001 | 0.5190 |
| 30 | Mo | 0.0500 | 0.9532 | 0.9715 |
| 31 | Mo | 0.5590 | 0.8697 | 0.0111 |
| 32 | Mo | 0.4910 | 0.3988 | 0.4957 |
| 33 | Mo | 0.9884 | 0.9212 | 0.4892 |
| 34 | Mo | 0.9743 | 0.4666 | 0.9887 |

It was repeated 2×2×2 times, which gives 272 atoms and a box 15.0 Å wide at its narrowest. The time step was 2 fs, set by the lightest atom.

### Heating until it flows

Three independent runs began at 100 K and were heated at 20 K/ps at zero pressure, with the cell free to change size and shape. The first run's table has every element. Each row is a mean over 2 ps. An element's order is the projection of its 20 strongest Bragg amplitudes on those of the crystal at rest, Re Σ F(hkl) F₀(hkl)* / Σ |F₀(hkl)|². Vibration lowers it gently, and melting takes it to 0. Its move is the mean squared shift, in Å², of its atoms' mean positions since two rows before. The order counts as lost from where its mean over the atoms stays under 0.25, which sliding layers or turning groups can bring about too. The box flows from where every element's move stays over 1.5 Å².

| T (K) | Enthalpy (meV/atom) | V (Å³/atom) | F order | Co order | Mo order | Mean order | F move | Co move | Mo move |
| --- | --- | --- | --- | --- | --- | --- | --- | --- | --- |
| 120 | 0.0 | 12.917 | 0.97 | 0.99 | 0.99 | 0.98 | 0.00 | 0.00 | 0.00 |
| 160 | 10.2 | 12.913 | 0.97 | 0.99 | 0.99 | 0.97 | 0.00 | 0.00 | 0.00 |
| 200 | 18.6 | 12.953 | 0.96 | 0.99 | 0.99 | 0.97 | 0.00 | 0.00 | 0.00 |
| 240 | 32.1 | 12.899 | 0.95 | 0.98 | 0.98 | 0.95 | 0.00 | 0.00 | 0.00 |
| 280 | 41.5 | 12.968 | 0.95 | 0.98 | 0.98 | 0.96 | 0.00 | 0.00 | 0.00 |
| 320 | 50.1 | 12.997 | 0.95 | 0.98 | 0.98 | 0.96 | 0.00 | 0.00 | 0.00 |
| 360 | 61.4 | 13.014 | 0.93 | 0.98 | 0.97 | 0.94 | 0.00 | 0.00 | 0.00 |
| 400 | 72.3 | 13.112 | 0.93 | 0.97 | 0.97 | 0.94 | 0.01 | 0.00 | 0.00 |
| 440 | 80.1 | 13.186 | 0.93 | 0.98 | 0.98 | 0.94 | 0.01 | 0.00 | 0.00 |
| 480 | 95.9 | 13.195 | 0.93 | 0.98 | 0.97 | 0.94 | 0.03 | 0.00 | 0.00 |
| 520 | 110.6 | 13.322 | 0.87 | 0.96 | 0.96 | 0.89 | 0.07 | 0.01 | 0.01 |
| 560 | 120.9 | 13.510 | 0.84 | 0.95 | 0.97 | 0.87 | 0.12 | 0.01 | 0.02 |
| 600 | 126.9 | 13.688 | 0.77 | 0.96 | 1.00 | 0.82 | 0.33 | 0.04 | 0.08 |
| 640 | 144.7 | 13.797 | 0.69 | 0.95 | 0.99 | 0.76 | 0.39 | 0.05 | 0.11 |
| 680 | 155.5 | 13.981 | 0.70 | 0.96 | 1.00 | 0.77 | 0.24 | 0.02 | 0.03 |
| 720 | 160.9 | 14.097 | 0.67 | 0.93 | 0.99 | 0.74 | 0.41 | 0.02 | 0.03 |
| 760 | 169.9 | 14.086 | 0.58 | 0.94 | 0.99 | 0.67 | 0.57 | 0.02 | 0.04 |
| 800 | 194.3 | 14.204 | 0.61 | 0.93 | 0.98 | 0.69 | 0.62 | 0.02 | 0.06 |
| 840 | 194.4 | 14.171 | 0.60 | 0.93 | 0.97 | 0.69 | 0.50 | 0.02 | 0.04 |
| 880 | 211.4 | 14.251 | 0.56 | 0.93 | 0.97 | 0.65 | 0.39 | 0.02 | 0.05 |
| 920 | 221.1 | 14.179 | 0.56 | 0.91 | 0.94 | 0.65 | 0.48 | 0.03 | 0.06 |
| 960 | 235.8 | 14.322 | 0.60 | 0.90 | 0.92 | 0.67 | 0.52 | 0.03 | 0.05 |
| 1000 | 235.8 | 14.310 | 0.57 | 0.91 | 0.93 | 0.66 | 0.56 | 0.02 | 0.07 |
| 1040 | 254.8 | 14.193 | 0.59 | 0.91 | 0.95 | 0.67 | 0.89 | 0.03 | 0.07 |
| 1080 | 251.9 | 14.147 | 0.56 | 0.90 | 0.96 | 0.65 | 0.89 | 0.03 | 0.09 |
| 1120 | 262.9 | 14.327 | 0.57 | 0.90 | 0.95 | 0.65 | 0.73 | 0.03 | 0.06 |
| 1160 | 277.3 | 14.236 | 0.59 | 0.90 | 0.95 | 0.67 | 0.84 | 0.04 | 0.07 |
| 1200 | 306.8 | 14.394 | 0.52 | 0.87 | 0.93 | 0.61 | 0.89 | 0.05 | 0.10 |
| 1240 | 315.1 | 14.570 | 0.57 | 0.88 | 0.95 | 0.65 | 1.20 | 0.03 | 0.06 |
| 1280 | 330.6 | 14.458 | 0.54 | 0.87 | 0.93 | 0.63 | 1.78 | 0.06 | 0.08 |
| 1320 | 332.8 | 14.393 | 0.53 | 0.89 | 0.90 | 0.61 | 1.69 | 0.06 | 0.11 |
| 1360 | 349.7 | 14.729 | 0.52 | 0.87 | 0.87 | 0.60 | 1.43 | 0.06 | 0.20 |
| 1400 | 363.0 | 14.686 | 0.43 | 0.79 | 0.82 | 0.52 | 1.60 | 0.08 | 0.22 |
| 1440 | 373.8 | 14.895 | 0.49 | 0.84 | 0.82 | 0.57 | 1.61 | 0.08 | 0.21 |
| 1480 | 396.6 | 14.843 | 0.39 | 0.77 | 0.77 | 0.48 | 1.22 | 0.15 | 0.20 |
| 1520 | 421.1 | 15.536 | 0.35 | 0.63 | 0.67 | 0.42 | 1.96 | 0.38 | 0.68 |
| 1560 | 449.7 | 15.830 | 0.22 | 0.40 | 0.47 | 0.27 | 2.61 | 1.65 | 0.78 |
| 1600 | 469.5 | 15.874 | 0.12 | 0.22 | 0.33 | 0.16 | 3.95 | 3.43 | 1.23 |
| 1640 | 508.3 | 16.608 | 0.06 | 0.07 | 0.17 | 0.08 | 5.84 | 6.23 | 3.02 |
| 1680 | 507.5 | 17.094 | 0.04 | 0.03 | 0.04 | 0.04 | 9.13 | 8.44 | 4.95 |
| 1720 | 553.0 | 17.933 | 0.00 | -0.01 | 0.03 | 0.00 | 13.17 | 16.05 | 8.76 |
| 1760 | 573.3 | 18.739 | 0.00 | -0.01 | 0.02 | 0.01 | 13.91 | 13.58 | 9.00 |
| 1800 | 578.6 | 18.859 | -0.02 | -0.01 | -0.02 | -0.02 | 14.80 | 11.73 | 10.57 |

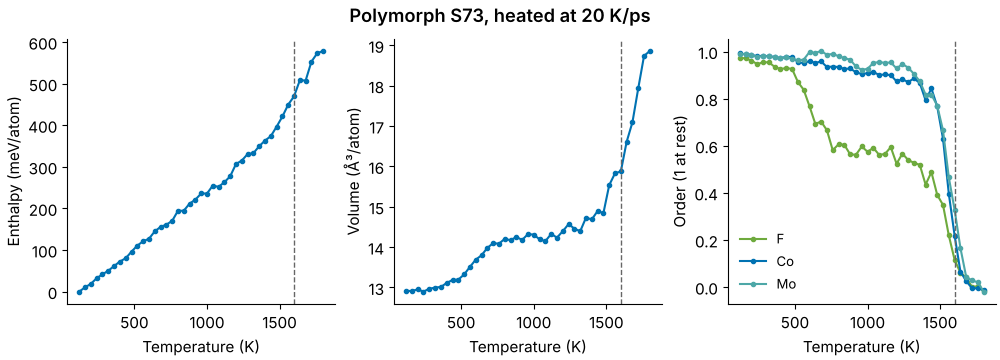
The enthalpy (from the first point), volume and each element's order as polymorph S73 is heated at 20 K/ps in the learned potential. The dashed line, at 1600 K, is where the order's mean over the atoms falls under 0.25 for good.

Heated at 20 K/ps, the crystal lost its order at about 1600 K, and all its atoms flowed from about 1640 K. A perfect crystal with no surface superheats at this rate, so it would melt below where it flowed.

Another run, with the order's mean over the atoms, and the least move among the elements:

| T (K) | Enthalpy (meV/atom) | V (Å³/atom) | Mean order | Move |
| --- | --- | --- | --- | --- |
| 120 | 0.0 | 12.886 | 0.98 | 0.00 |
| 160 | 9.8 | 12.922 | 0.98 | 0.00 |
| 200 | 20.5 | 12.946 | 0.97 | 0.00 |
| 240 | 31.3 | 12.966 | 0.95 | 0.00 |
| 280 | 42.0 | 12.990 | 0.95 | 0.00 |
| 320 | 53.7 | 13.085 | 0.94 | 0.00 |
| 360 | 65.2 | 13.089 | 0.95 | 0.00 |
| 400 | 72.6 | 12.994 | 0.89 | 0.00 |
| 440 | 82.6 | 13.145 | 0.89 | 0.00 |
| 480 | 93.0 | 13.242 | 0.88 | 0.00 |
| 520 | 105.7 | 13.394 | 0.84 | 0.00 |
| 560 | 108.3 | 13.075 | 0.69 | 0.01 |
| 600 | 121.0 | 13.154 | 0.69 | 0.00 |
| 640 | 132.5 | 13.247 | 0.70 | 0.01 |
| 680 | 153.3 | 13.397 | 0.72 | 0.01 |
| 720 | 160.0 | 13.817 | 0.71 | 0.04 |
| 760 | 171.2 | 14.089 | 0.66 | 0.06 |
| 800 | 182.4 | 13.970 | 0.71 | 0.03 |
| 840 | 187.4 | 14.029 | 0.71 | 0.03 |
| 880 | 205.2 | 14.077 | 0.67 | 0.03 |
| 920 | 220.1 | 14.229 | 0.72 | 0.03 |
| 960 | 232.5 | 14.173 | 0.66 | 0.03 |
| 1000 | 238.7 | 14.197 | 0.66 | 0.03 |
| 1040 | 260.9 | 14.242 | 0.62 | 0.05 |
| 1080 | 270.5 | 14.237 | 0.63 | 0.03 |
| 1120 | 267.7 | 14.309 | 0.70 | 0.06 |
| 1160 | 282.7 | 14.425 | 0.64 | 0.03 |
| 1200 | 281.7 | 14.185 | 0.63 | 0.05 |
| 1240 | 303.6 | 14.430 | 0.65 | 0.04 |
| 1280 | 321.3 | 14.719 | 0.64 | 0.05 |
| 1320 | 340.3 | 14.516 | 0.59 | 0.03 |
| 1360 | 344.6 | 14.722 | 0.59 | 0.07 |
| 1400 | 346.6 | 14.680 | 0.63 | 0.15 |
| 1440 | 377.4 | 14.898 | 0.54 | 0.22 |
| 1480 | 423.6 | 15.452 | 0.43 | 0.26 |
| 1520 | 440.7 | 15.562 | 0.22 | 1.04 |
| 1560 | 482.6 | 16.515 | 0.15 | 1.60 |
| 1600 | 488.5 | 17.256 | 0.09 | 2.17 |
| 1640 | 509.0 | 17.376 | 0.05 | 3.60 |
| 1680 | 506.3 | 17.687 | 0.03 | 3.10 |
| 1720 | 532.3 | 17.721 | 0.02 | 3.38 |
| 1760 | 570.0 | 18.359 | 0.00 | 5.27 |

Another run, with the order's mean over the atoms, and the least move among the elements:

| T (K) | Enthalpy (meV/atom) | V (Å³/atom) | Mean order | Move |
| --- | --- | --- | --- | --- |
| 120 | 0.0 | 12.920 | 0.99 | 0.00 |
| 160 | 8.1 | 12.898 | 0.98 | 0.00 |
| 200 | 18.4 | 12.934 | 0.97 | 0.00 |
| 240 | 26.4 | 12.996 | 0.97 | 0.00 |
| 280 | 41.8 | 12.956 | 0.96 | 0.00 |
| 320 | 49.2 | 12.975 | 0.90 | 0.00 |
| 360 | 59.8 | 12.992 | 0.88 | 0.00 |
| 400 | 69.9 | 12.992 | 0.88 | 0.00 |
| 440 | 81.5 | 13.149 | 0.87 | 0.00 |
| 480 | 95.8 | 13.199 | 0.87 | 0.00 |
| 520 | 101.7 | 13.256 | 0.80 | 0.00 |
| 560 | 118.6 | 13.304 | 0.71 | 0.00 |
| 600 | 119.1 | 13.158 | 0.69 | 0.00 |
| 640 | 132.9 | 13.344 | 0.73 | 0.00 |
| 680 | 151.3 | 13.545 | 0.72 | 0.02 |
| 720 | 165.7 | 13.631 | 0.70 | 0.03 |
| 760 | 174.2 | 14.022 | 0.73 | 0.03 |
| 800 | 178.4 | 14.147 | 0.74 | 0.07 |
| 840 | 192.6 | 14.066 | 0.71 | 0.02 |
| 880 | 211.9 | 14.308 | 0.70 | 0.03 |
| 920 | 218.2 | 14.268 | 0.70 | 0.02 |
| 960 | 226.6 | 14.144 | 0.65 | 0.04 |
| 1000 | 239.9 | 14.149 | 0.67 | 0.03 |
| 1040 | 254.4 | 14.377 | 0.69 | 0.02 |
| 1080 | 266.4 | 14.283 | 0.67 | 0.03 |
| 1120 | 276.7 | 14.376 | 0.67 | 0.03 |
| 1160 | 284.0 | 14.273 | 0.65 | 0.03 |
| 1200 | 295.7 | 14.364 | 0.65 | 0.05 |
| 1240 | 309.7 | 14.353 | 0.64 | 0.03 |
| 1280 | 316.2 | 14.325 | 0.63 | 0.04 |
| 1320 | 331.1 | 14.325 | 0.63 | 0.04 |
| 1360 | 330.3 | 14.307 | 0.60 | 0.03 |
| 1400 | 359.9 | 14.695 | 0.59 | 0.05 |
| 1440 | 379.2 | 14.815 | 0.55 | 0.08 |
| 1480 | 387.6 | 14.522 | 0.57 | 0.06 |
| 1520 | 394.2 | 14.685 | 0.55 | 0.14 |
| 1560 | 394.9 | 14.824 | 0.50 | 0.20 |
| 1600 | 446.4 | 14.964 | 0.42 | 0.24 |
| 1640 | 442.3 | 15.317 | 0.39 | 0.67 |
| 1680 | 481.5 | 15.778 | 0.21 | 1.92 |
| 1720 | 516.7 | 16.204 | 0.08 | 2.14 |
| 1760 | 563.9 | 17.406 | 0.04 | 2.39 |
| 1800 | 582.3 | 18.417 | 0.00 | 6.52 |
| 1840 | 591.2 | 19.005 | 0.00 | 11.29 |
| 1880 | 593.9 | 19.103 | 0.00 | 13.58 |

Read in the same way, the runs give:

| Run | Order lost (K) | Flows (K) |
| --- | --- | --- |
| 1 | 1600 | 1640 |
| 2 | 1520 | 1560 |
| 3 | 1680 | 1680 |

Over 3 independent heating runs the order was lost at 1600 ± 46 K. That error is the runs' scatter, and leaves out the potential's own. It is the standard error of the mean, or half the step between rows if that is larger.

### The crystal beside its own melt

A second copy of the box was melted, and cooled to 1160 K. That melt and the crystal were each followed there for 8 ps at zero pressure. The enthalpy is from the crystal at rest. Errors are from five blocks, and are doubled, since blocks so short are correlated.

|  | Enthalpy (meV/atom) | V (Å³/atom) |
| --- | --- | --- |
| Crystal | 320.3 ± 7.4 | 14.454 ± 0.090 |
| Melt | 386.7 ± 4.9 | 17.433 ± 0.228 |

So the difference in enthalpy at that temperature is 386.7 − 320.3 = 66 ± 9 meV per atom, and the volume changes by 17.433/14.454 − 1 = 21%. A melt that is thick at that temperature may not have had time to settle, which those errors leave out. This is not given as a heat of melting, since a separate melt at 1560 K swelled by 8% in 20 ps.

That separate melt had volumes of 19.89, 19.91, 19.53, 19.47, 19.11, 19.40, 18.98, 20.89, 21.78 and 21.59 Å³ per atom in successive tenths of its run. Its swelling is the rise from the mean of the first three to that of the last three.

A surface takes away the barrier to melting, so such a melt was stacked on a slab of the crystal 31.3 Å thick, cut across the c axis where that leaves the least dipole. That gave 816 atoms, 52.0 Å long, with two interfaces of 247 Å². Copies settled for 4 ps at each temperature and then ran for 40 ps at zero pressure. Melting takes up heat and freezing gives it out, so the enthalpy shows which side grows. The table has it in meV per atom, from the mean of each run's first three values.

| Time (ps) | 920 K | 1030 K | 1150 K | 1260 K | 1380 K | 1490 K |
| --- | --- | --- | --- | --- | --- | --- |
| 1 | 7.2 | 7.1 | -1.0 | 10.1 | 3.2 | -3.8 |
| 3 | -3.2 | -2.1 | 2.6 | 1.2 | -5.1 | 3.6 |
| 5 | -4.0 | -5.0 | -1.5 | -11.3 | 1.9 | 0.2 |
| 7 | 4.1 | -7.0 | -4.6 | 0.4 | -7.8 | -0.4 |
| 9 | 1.0 | -7.8 | -7.5 | -9.5 | -16.0 | 4.7 |
| 11 | 0.3 | -3.5 | -4.4 | -5.7 | -0.3 | -0.2 |
| 13 | -5.8 | -4.8 | -10.5 | -5.3 | -8.0 | 1.5 |
| 15 | -1.9 | -8.8 | -12.2 | -11.6 | -2.4 | 2.6 |
| 17 | 0.1 | -14.0 | -12.0 | -7.3 | 3.6 | -1.6 |
| 19 | -4.6 | -8.3 | -11.2 | -3.5 | -8.9 | 4.7 |
| 21 | -2.8 | -2.2 | -10.6 | -6.3 | -3.1 | 9.1 |
| 23 | 1.0 | -7.0 | -12.6 | -6.3 | 5.2 | 7.3 |
| 25 | -1.1 | -11.2 | -7.2 | -7.5 | 4.1 | 18.4 |
| 27 | -5.0 | -7.6 | -7.8 | -13.7 | 9.6 | 23.7 |
| 29 | -5.6 | -10.9 | -12.8 | -5.8 | 6.0 | 13.6 |
| 31 | -6.7 | -9.1 | -7.9 | -10.0 | 3.8 | 14.1 |
| 33 | -2.8 | -7.9 | -7.5 | -10.5 | -3.7 | 13.8 |
| 35 | -8.8 | -3.5 | -7.5 | 0.0 | -6.3 | 13.2 |
| 37 | -6.7 | -6.8 | -1.5 | -3.8 | 6.4 | 15.8 |
| 39 | -5.8 | -6.2 | -13.2 | -2.8 | 3.0 | 11.7 |

The mean of the last three values, over the melt's excess enthalpy of 66 meV per atom, is the run's rise. It misses what melted sooner, so it can be small in a hot run whose slab has gone. Its error is from the scatter between successive values, taken 1.6 times since they are correlated. The table also gives the share of each element's atoms in the slab that ended within 1.5 Å of where they began, and the share of the melt's atoms within 0.7 Å of the crystal's lattice, carried on beyond its faces, at the start and at the end. A run melts if its rise is over 6% and over twice its error. If instead no element kept 30% of its places, its slab counts as gone, by melting while it settled, provided that a colder run melted. Otherwise it has only left its places, as sliding would do too. It grows if half the melt ends on the lattice, or if the enthalpy fell by 6% and the share on the lattice rose by 10 points, since a cold melt also gives out heat by relaxing.

| T (K) | Rise (%) | F kept (%) | Co kept (%) | Mo kept (%) | Melt on the lattice (%) | Verdict |
| --- | --- | --- | --- | --- | --- | --- |
| 920 | -11 ± 6 | 52 | 81 | 88 | 4 to 8 | steady |
| 1030 | -8 ± 6 | 49 | 85 | 90 | 7 to 11 | steady |
| 1150 | -11 ± 6 | 35 | 75 | 75 | 8 to 6 | steady |
| 1260 | -3 ± 9 | 34 | 79 | 84 | 6 to 9 | steady |
| 1380 | 2 ± 11 | 21 | 52 | 49 | 8 to 7 | steady |
| 1490 | 20 ± 7 | 17 | 42 | 40 | 5 to 6 | melts |

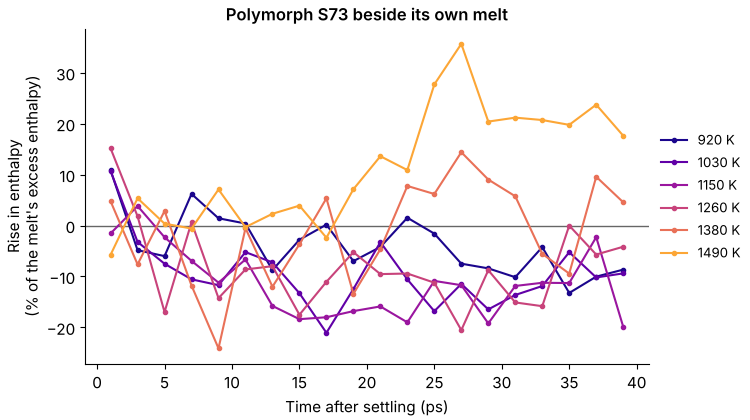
The enthalpy of a box of polymorph S73 and its melt against time, at 6 temperatures, from each run's start and as a share of the melt's excess enthalpy. A rising line is melting, and a falling one is growth or a relaxing melt. A level line is a slab that neither melts nor grows, or one that has already gone.

Beside its own melt it melted from 1490 K, and at 1380 K did not clearly melt in 40 ps. It was never seen to grow, so the melting point may be well below 1490 K, and below runs in which the slab stood. A complex crystal grows far more slowly than it melts, and a slab this thin can melt a little below the bulk. This is melting to a liquid of the same composition, and a real sample may first split into other compounds, which takes longer than any of these runs.

### Runs at fixed temperatures

Independent runs began from the crystal at rest. Each settled for 10 ps and was measured for 20 ps at zero pressure, and then ran for 20 ps in its mean cell with a weak thermostat, so that the vibrations are undisturbed. The temperatures were chosen from the runs above. The enthalpy is measured from the crystal at rest, and errors are from five blocks.

| T set (K) | T found (K) | Enthalpy (meV/atom) | V (Å³/atom) | a (Å) | b (Å) | c (Å) | α (°) | β (°) | γ (°) |
| --- | --- | --- | --- | --- | --- | --- | --- | --- | --- |
| 300 | 296 | 74.6 ± 0.7 | 13.004 ± 0.013 | 7.632 ± 0.002 | 7.603 ± 0.005 | 7.674 ± 0.004 | 88.41 ± 0.16 | 87.17 ± 0.35 | 83.95 ± 0.12 |
| 575 | 578 | 151.9 ± 2.2 | 13.373 ± 0.038 | 7.697 ± 0.006 | 7.675 ± 0.013 | 7.732 ± 0.007 | 88.83 ± 0.12 | 87.67 ± 0.13 | 85.25 ± 0.23 |
| 850 | 852 | 230.8 ± 0.9 | 14.126 ± 0.029 | 7.823 ± 0.009 | 7.826 ± 0.016 | 7.849 ± 0.007 | 90.00 ± 0.32 | 89.08 ± 0.24 | 89.47 ± 0.45 |
| 1100 | 1097 | 300.9 ± 2.2 | 14.349 ± 0.031 | 7.886 ± 0.013 | 7.875 ± 0.010 | 7.863 ± 0.011 | 88.98 ± 0.19 | 88.82 ± 0.44 | 90.14 ± 0.39 |
| 1375 | 1353 | 381.7 ± 1.9 | 14.641 ± 0.061 | 7.929 ± 0.025 | 7.947 ± 0.043 | 7.907 ± 0.024 | 90.18 ± 0.65 | 89.67 ± 0.34 | 90.18 ± 0.59 |

A run that is still changing shows a drift. These are successive tenths of each measured stretch, as the enthalpy in meV per atom and V in Å³ per atom.

| Tenth | 300 K | 575 K | 850 K | 1100 K | 1375 K |
| --- | --- | --- | --- | --- | --- |
| 1 | 75.8, 12.990 | 146.4, 13.342 | 231.6, 14.229 | 297.1, 14.493 | 388.8, 14.613 |
| 2 | 77.7, 13.036 | 150.1, 13.347 | 234.3, 14.217 | 295.2, 14.400 | 370.0, 14.631 |
| 3 | 74.5, 12.975 | 148.3, 13.307 | 234.3, 14.164 | 292.5, 14.332 | 372.6, 14.580 |
| 4 | 75.7, 12.966 | 152.6, 13.275 | 228.6, 14.009 | 305.1, 14.437 | 388.8, 14.763 |
| 5 | 76.2, 13.077 | 147.4, 13.257 | 232.2, 14.047 | 316.7, 14.256 | 385.9, 14.525 |
| 6 | 73.5, 12.993 | 145.6, 13.429 | 231.9, 14.074 | 292.9, 14.270 | 377.8, 14.314 |
| 7 | 76.4, 13.034 | 152.9, 13.417 | 231.9, 14.108 | 306.6, 14.307 | 385.5, 14.624 |
| 8 | 72.1, 13.013 | 159.0, 13.317 | 225.7, 14.094 | 308.4, 14.346 | 392.2, 14.938 |
| 9 | 72.1, 12.954 | 164.1, 13.522 | 231.0, 14.179 | 295.2, 14.331 | 378.7, 14.705 |
| 10 | 72.5, 13.000 | 152.4, 13.513 | 226.7, 14.139 | 299.6, 14.321 | 376.9, 14.715 |

Straight lines were put through the runs at 300 and 575 K. They take the two coldest runs, and further ones for as long as the framework stands, no element diffuses and the relaxed frame stays within 3 meV per atom of the coldest's (below). A line's slope is Σ (T − T̄) y / Σ (T − T̄)², where T is the temperature found and Σ (T − T̄)² = 39762 K². With y = ln V, the volume's expansion is 3.943/39762 = 99 ± 11 × 10⁻⁶/K. The same for a, b and c gives 30 ± 3, 33 ± 6 and 26 ± 4 × 10⁻⁶/K. With y the enthalpy in meV, the heat capacity is 10893/39762 = 0.2740 meV/K per atom, or 3.18 ± 0.10 k. The errors are from the blocks' errors, or from the points' scatter about the line where that is larger. These are means over that range with classical nuclei, and a classical harmonic crystal has exactly 3 k. Here the frame from 575 K relaxes to 5.2 meV per atom above that from 300 K, so the slopes need not be those of the undisturbed crystal at 300 K.

### Whether it survives

The last frame of each run was relaxed at 0 K, cell and all. A crystal that only vibrated returns to its starting energy, one that gathered defects ends above it, and an end below it is a lower structure or distortion that this box can hold. The framework counts as standing if the order's mean over the atoms is over 0.2 and some element's is over 0.3.

| T (K) | F order | Co order | Mo order | Mean order | Relaxed energy (meV/atom) | Relaxed V (Å³/atom) | Atoms off their sites |
| --- | --- | --- | --- | --- | --- | --- | --- |
| 300 | 0.70 | 0.98 | 0.97 | 0.77 | -2.9 | 12.768 | 82 F |
| 575 | 0.74 | 0.96 | 0.98 | 0.80 | 2.2 | 13.312 | 38 F |
| 850 | 0.59 | 0.93 | 0.98 | 0.67 | 2.8 | 13.570 | 138 F, 6 Mo |
| 1100 | 0.56 | 0.91 | 0.96 | 0.65 | 2.6 | 13.438 | 89 F, 2 Mo |
| 1375 | 0.46 | 0.81 | 0.86 | 0.55 | 9.8 | 13.744 | 152 F, 3 Co, 4 Mo |

The framework stood for 50 ps at 300, 575, 850, 1100 and 1375 K. That from 300 K ended 2.9 meV per atom below the starting structure, with 82 atoms more than 0.7 Å from any starting site of their element. That from 1375 K ended 9.8 meV per atom above the starting structure, with 159 atoms more than 0.7 Å from any starting site of their element, and 575, 850 and 1100 K gave a higher state too. F diffused through the standing framework at 850, 1100 and 1375 K, with D = 4.6 × 10⁻⁶ cm²/s at 1375 K.

### Thermal motion

The atoms' paths were followed over the last 40 ps of each run.

The mean squared displacement of F, in Å²:

| Time (ps) | 300 K | 575 K | 850 K | 1100 K | 1375 K |
| --- | --- | --- | --- | --- | --- |
| 0.05 | 0.049 | 0.097 | 0.148 | 0.199 | 0.246 |
| 0.10 | 0.089 | 0.181 | 0.293 | 0.400 | 0.494 |
| 0.15 | 0.102 | 0.210 | 0.360 | 0.503 | 0.629 |
| 0.25 | 0.102 | 0.224 | 0.452 | 0.642 | 0.821 |
| 0.45 | 0.098 | 0.222 | 0.512 | 0.730 | 0.947 |
| 0.75 | 0.079 | 0.218 | 0.547 | 0.807 | 1.065 |
| 1.35 | 0.090 | 0.251 | 0.716 | 1.075 | 1.355 |
| 2.30 | 0.083 | 0.269 | 0.858 | 1.354 | 1.714 |
| 4.00 | 0.091 | 0.301 | 1.108 | 1.826 | 2.300 |
| 6.00 | 0.098 | 0.319 | 1.401 | 2.355 | 2.940 |
| 8.00 | 0.100 | 0.358 | 1.639 | 2.848 | 3.523 |
| 10.00 | 0.106 | 0.383 | 1.872 | 3.392 | 4.079 |
| 12.00 | 0.108 | 0.411 | 2.090 | 3.833 | 4.622 |
| 14.00 | 0.117 | 0.443 | 2.348 | 4.251 | 5.212 |
| 16.00 | 0.112 | 0.448 | 2.572 | 4.710 | 5.596 |

The mean squared displacement of Co, in Å²:

| Time (ps) | 300 K | 575 K | 850 K | 1100 K | 1375 K |
| --- | --- | --- | --- | --- | --- |
| 0.05 | 0.022 | 0.043 | 0.066 | 0.088 | 0.113 |
| 0.10 | 0.040 | 0.080 | 0.130 | 0.188 | 0.263 |
| 0.15 | 0.046 | 0.088 | 0.148 | 0.225 | 0.344 |
| 0.25 | 0.058 | 0.110 | 0.199 | 0.287 | 0.438 |
| 0.45 | 0.052 | 0.097 | 0.190 | 0.285 | 0.476 |
| 0.75 | 0.038 | 0.086 | 0.163 | 0.258 | 0.464 |
| 1.35 | 0.045 | 0.098 | 0.196 | 0.299 | 0.535 |
| 2.30 | 0.040 | 0.094 | 0.186 | 0.291 | 0.564 |
| 4.00 | 0.042 | 0.105 | 0.189 | 0.299 | 0.602 |
| 6.00 | 0.045 | 0.101 | 0.199 | 0.297 | 0.607 |
| 8.00 | 0.047 | 0.107 | 0.196 | 0.304 | 0.603 |
| 10.00 | 0.042 | 0.114 | 0.200 | 0.310 | 0.616 |
| 12.00 | 0.046 | 0.115 | 0.211 | 0.304 | 0.660 |
| 14.00 | 0.049 | 0.122 | 0.224 | 0.303 | 0.667 |
| 16.00 | 0.045 | 0.123 | 0.229 | 0.286 | 0.654 |

The mean squared displacement of Mo, in Å²:

| Time (ps) | 300 K | 575 K | 850 K | 1100 K | 1375 K |
| --- | --- | --- | --- | --- | --- |
| 0.05 | 0.011 | 0.022 | 0.034 | 0.046 | 0.057 |
| 0.10 | 0.024 | 0.046 | 0.072 | 0.102 | 0.131 |
| 0.15 | 0.034 | 0.065 | 0.105 | 0.152 | 0.200 |
| 0.25 | 0.043 | 0.080 | 0.143 | 0.212 | 0.291 |
| 0.45 | 0.043 | 0.077 | 0.146 | 0.223 | 0.336 |
| 0.75 | 0.026 | 0.062 | 0.120 | 0.199 | 0.328 |
| 1.35 | 0.034 | 0.077 | 0.159 | 0.253 | 0.389 |
| 2.30 | 0.028 | 0.076 | 0.156 | 0.261 | 0.423 |
| 4.00 | 0.030 | 0.086 | 0.167 | 0.275 | 0.469 |
| 6.00 | 0.032 | 0.087 | 0.184 | 0.292 | 0.521 |
| 8.00 | 0.032 | 0.095 | 0.172 | 0.296 | 0.554 |
| 10.00 | 0.033 | 0.101 | 0.188 | 0.325 | 0.613 |
| 12.00 | 0.034 | 0.109 | 0.200 | 0.352 | 0.645 |
| 14.00 | 0.037 | 0.122 | 0.203 | 0.343 | 0.702 |
| 16.00 | 0.033 | 0.121 | 0.207 | 0.328 | 0.618 |

U is the variance of an atom's position along one direction, for the atoms that kept to one site, with their mean position over each picosecond within 1 Å of it, and B = 8π²U is the thermal factor that diffraction would measure. Their errors are from the scatter among copies of one site, and from how far the run was off its temperature, and are doubled, since the copies don't move independently. The counts and the furthest move compare an atom's mean position in the last picosecond with that in the first, so they leave out vibration and fast turning. D is a sixth of the slope of the mean squared displacement, between a tenth and four tenths of the run. It is resolved if it's over three times its error, from resampling the atoms, and ten atoms went beyond 2 Å, or if it's over twice its error and five went beyond 6 Å. The element then diffuses if two went beyond 6 Å, and otherwise D is an upper limit. Short of that, it changes place if any atom went beyond 2 Å, and strays if over a quarter of its atoms didn't keep to one site. Otherwise it vibrates, off its site if half its atoms ended over 0.5 Å from any.

| T (K) | Element | Atoms | Kept one site | Median from a site (Å) | U (Å²) | B (Å²) | Over 2 Å | Over 6 Å | Furthest (Å) | D (cm²/s) | Verdict |
| --- | --- | --- | --- | --- | --- | --- | --- | --- | --- | --- | --- |
| 300 | F | 208 | 200 | 0.22 | 0.0175 ± 0.0010 | 1.38 ± 0.08 | 0 | 0 | 0.8 | not resolved | vibrates |
| 300 | Co | 24 | 24 | 0.08 | 0.0075 ± 0.0003 | 0.59 ± 0.02 | 0 | 0 | 0.1 | not resolved | vibrates |
| 300 | Mo | 40 | 40 | 0.06 | 0.0056 ± 0.0002 | 0.44 ± 0.01 | 0 | 0 | 0.1 | not resolved | vibrates |
| 575 | F | 208 | 155 | 0.32 | 0.0465 ± 0.0015 | 3.67 ± 0.12 | 6 | 0 | 3.2 | not resolved | changes place |
| 575 | Co | 24 | 24 | 0.18 | 0.0186 ± 0.0010 | 1.47 ± 0.08 | 0 | 0 | 0.4 | not resolved | vibrates |
| 575 | Mo | 40 | 40 | 0.18 | 0.0182 ± 0.0022 | 1.44 ± 0.17 | 0 | 0 | 0.6 | not resolved | vibrates |
| 850 | F | 208 | 75 | 0.71 | 0.0797 ± 0.0020 | 6.29 ± 0.16 | 78 | 2 | 6.4 | 2.00e-6 ± 2.18e-7 | diffuses |
| 850 | Co | 24 | 24 | 0.26 | 0.0341 ± 0.0014 | 2.70 ± 0.11 | 0 | 0 | 0.4 | not resolved | vibrates |
| 850 | Mo | 40 | 37 | 0.43 | 0.0294 ± 0.0018 | 2.32 ± 0.15 | 0 | 0 | 1.3 | not resolved | vibrates |
| 1100 | F | 208 | 57 | 0.66 | 0.0915 ± 0.0014 | 7.23 ± 0.11 | 119 | 11 | 8.9 | 4.00e-6 ± 4.13e-7 | diffuses |
| 1100 | Co | 24 | 24 | 0.22 | 0.0496 ± 0.0025 | 3.92 ± 0.20 | 0 | 0 | 0.8 | not resolved | vibrates |
| 1100 | Mo | 40 | 32 | 0.43 | 0.0398 ± 0.0025 | 3.14 ± 0.20 | 0 | 0 | 1.5 | not resolved | vibrates |
| 1375 | F | 208 | 28 | 0.71 | 0.1211 ± 0.0065 | 9.56 ± 0.51 | 133 | 17 | 10.5 | 4.62e-6 ± 4.38e-7 | diffuses |
| 1375 | Co | 24 | 17 | 0.28 | 0.0766 ± 0.0062 | 6.05 ± 0.49 | 1 | 0 | 2.3 | not resolved | changes place |
| 1375 | Mo | 40 | 23 | 0.40 | 0.0530 ± 0.0034 | 4.19 ± 0.27 | 2 | 0 | 3.8 | not resolved | changes place |

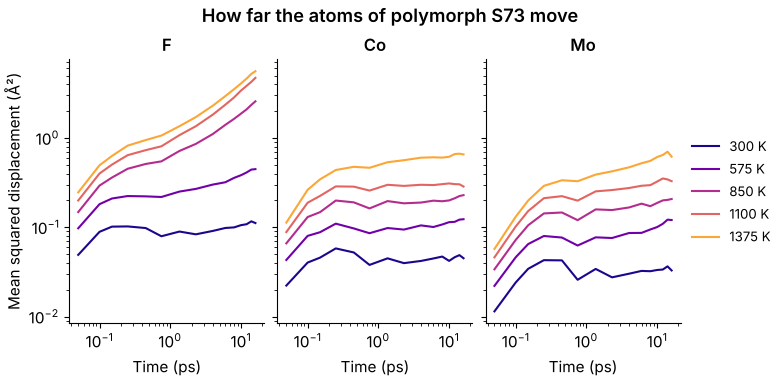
Each element's mean squared displacement against time in polymorph S73, with no defects put in. A level line is bounded motion, such as vibration or a group's turning, and one that keeps rising is hopping, diffusion or the sliding of layers or chains.

### Radial distributions

g(r) is the density of one element's atoms at a distance r from another's, over their mean density. It was gathered in the mean cell in steps of 0.05 Å, and is printed in steps of 0.1 Å from the first that isn't empty.

At 300 K:

| r (Å) | F–F | F–Co | F–Mo | Co–Co | Co–Mo | Mo–Mo |
| --- | --- | --- | --- | --- | --- | --- |
| 1.75 | 0 | 0 | 0.02 | 0 | 0 | 0 |
| 1.85 | 0 | 0.37 | 2.44 | 0 | 0 | 0 |
| 1.95 | 0 | 6.61 | 10.99 | 0 | 0 | 0 |
| 2.05 | 0 | 9.17 | 7.73 | 0 | 0 | 0 |
| 2.15 | 0.01 | 2.99 | 1.35 | 0 | 0 | 0 |
| 2.25 | 0.31 | 0.45 | 0.08 | 0 | 0 | 0 |
| 2.35 | 1.27 | 0.03 | 0 | 0 | 0 | 0 |
| 2.45 | 1.24 | 0 | 0 | 0 | 0 | 0 |
| 2.55 | 1.44 | 0 | 0 | 0 | 0 | 0 |
| 2.65 | 2.41 | 0 | 0 | 0 | 0 | 0 |
| 2.75 | 2.88 | 0.01 | 0 | 0 | 0 | 0 |
| 2.85 | 2.66 | 0.02 | 0 | 0 | 0 | 0 |
| 2.95 | 2.00 | 0.04 | 0.03 | 0 | 0 | 0 |
| 3.05 | 1.42 | 0.07 | 0.10 | 0 | 0 | 0 |
| 3.15 | 0.96 | 0.19 | 0.18 | 0 | 0 | 0 |
| 3.25 | 0.67 | 0.23 | 0.24 | 0 | 0 | 0 |
| 3.35 | 0.53 | 0.27 | 0.20 | 0 | 0 | 0 |
| 3.45 | 0.42 | 0.30 | 0.25 | 0 | 0 | 0 |
| 3.55 | 0.42 | 0.48 | 0.45 | 0 | 0.04 | 0 |
| 3.65 | 0.54 | 0.89 | 0.89 | 0 | 1.40 | 0.15 |
| 3.75 | 0.73 | 1.44 | 1.29 | 0 | 8.25 | 1.93 |
| 3.85 | 1.00 | 1.97 | 1.60 | 0 | 12.69 | 4.98 |
| 3.95 | 1.05 | 2.21 | 1.70 | 0 | 5.60 | 3.71 |
| 4.05 | 0.91 | 1.90 | 1.68 | 0 | 0.68 | 1.15 |
| 4.15 | 0.78 | 1.35 | 1.44 | 0 | 0.02 | 0.83 |
| 4.25 | 0.78 | 0.99 | 1.30 | 0 | 0 | 0.16 |
| 4.35 | 0.82 | 1.10 | 1.28 | 0.01 | 0 | 0.01 |
| 4.45 | 0.91 | 1.39 | 1.35 | 0.01 | 0.01 | 0 |
| 4.55 | 0.97 | 1.72 | 1.47 | 0.09 | 0.04 | 0 |
| 4.65 | 1.02 | 1.70 | 1.54 | 0.34 | 0.20 | 0 |
| 4.75 | 1.04 | 1.39 | 1.30 | 1.02 | 0.50 | 0.02 |
| 4.85 | 1.03 | 0.94 | 1.00 | 0.97 | 0.76 | 0.23 |
| 4.95 | 1.04 | 0.58 | 0.76 | 0.82 | 0.63 | 0.78 |
| 5.05 | 1.07 | 0.38 | 0.70 | 0.89 | 0.81 | 1.54 |
| 5.15 | 1.17 | 0.37 | 0.77 | 2.37 | 0.96 | 2.53 |
| 5.25 | 1.24 | 0.51 | 0.82 | 4.02 | 0.72 | 2.70 |
| 5.35 | 1.26 | 0.72 | 0.79 | 5.48 | 0.64 | 2.47 |
| 5.45 | 1.31 | 0.94 | 0.76 | 4.98 | 0.84 | 2.69 |
| 5.55 | 1.28 | 1.33 | 0.77 | 4.42 | 1.00 | 2.47 |
| 5.65 | 1.17 | 1.73 | 1.13 | 3.74 | 1.11 | 1.86 |
| 5.75 | 1.03 | 1.64 | 1.63 | 2.30 | 1.20 | 1.68 |
| 5.85 | 0.85 | 1.18 | 1.48 | 0.74 | 0.99 | 1.13 |
| 5.95 | 0.76 | 0.90 | 0.98 | 0.11 | 0.83 | 1.01 |

At 575 K:

| r (Å) | F–F | F–Co | F–Mo | Co–Co | Co–Mo | Mo–Mo |
| --- | --- | --- | --- | --- | --- | --- |
| 1.75 | 0 | 0.05 | 0.14 | 0 | 0 | 0 |
| 1.85 | 0 | 1.36 | 3.66 | 0 | 0 | 0 |
| 1.95 | 0 | 6.32 | 10.42 | 0 | 0 | 0 |
| 2.05 | 0 | 7.03 | 6.68 | 0 | 0 | 0 |
| 2.15 | 0.06 | 3.65 | 1.72 | 0 | 0 | 0 |
| 2.25 | 0.35 | 1.18 | 0.32 | 0 | 0 | 0 |
| 2.35 | 0.95 | 0.33 | 0.06 | 0 | 0 | 0 |
| 2.45 | 1.45 | 0.08 | 0.02 | 0 | 0 | 0 |
| 2.55 | 1.94 | 0.03 | 0.01 | 0 | 0 | 0 |
| 2.65 | 2.47 | 0.02 | 0.01 | 0 | 0 | 0 |
| 2.75 | 2.54 | 0.03 | 0.03 | 0 | 0 | 0 |
| 2.85 | 2.33 | 0.03 | 0.04 | 0 | 0 | 0 |
| 2.95 | 1.82 | 0.04 | 0.07 | 0 | 0 | 0 |
| 3.05 | 1.33 | 0.08 | 0.11 | 0 | 0 | 0 |
| 3.15 | 0.96 | 0.13 | 0.13 | 0 | 0 | 0 |
| 3.25 | 0.73 | 0.17 | 0.17 | 0 | 0.01 | 0.01 |
| 3.35 | 0.60 | 0.27 | 0.22 | 0 | 0.03 | 0.08 |
| 3.45 | 0.52 | 0.36 | 0.32 | 0 | 0.09 | 0.25 |
| 3.55 | 0.50 | 0.55 | 0.45 | 0 | 0.37 | 0.16 |
| 3.65 | 0.55 | 0.82 | 0.68 | 0 | 2.04 | 0.45 |
| 3.75 | 0.69 | 1.10 | 0.95 | 0 | 6.26 | 1.80 |
| 3.85 | 0.93 | 1.45 | 1.26 | 0 | 9.75 | 3.55 |
| 3.95 | 1.00 | 1.68 | 1.54 | 0 | 7.17 | 3.39 |
| 4.05 | 0.93 | 1.84 | 1.61 | 0 | 2.70 | 1.64 |
| 4.15 | 0.84 | 1.65 | 1.68 | 0 | 0.59 | 0.54 |
| 4.25 | 0.83 | 1.63 | 1.70 | 0 | 0.10 | 0.25 |
| 4.35 | 0.88 | 1.54 | 1.65 | 0 | 0.01 | 0.08 |
| 4.45 | 0.95 | 1.56 | 1.64 | 0 | 0.01 | 0.02 |
| 4.55 | 1.01 | 1.56 | 1.54 | 0.08 | 0.03 | 0.04 |
| 4.65 | 1.03 | 1.44 | 1.34 | 0.16 | 0.10 | 0.04 |
| 4.75 | 1.06 | 1.19 | 1.13 | 0.24 | 0.21 | 0.13 |
| 4.85 | 1.08 | 0.90 | 0.90 | 0.47 | 0.37 | 0.28 |
| 4.95 | 1.08 | 0.68 | 0.73 | 0.92 | 0.52 | 0.58 |
| 5.05 | 1.09 | 0.56 | 0.67 | 1.56 | 0.69 | 1.25 |
| 5.15 | 1.12 | 0.52 | 0.69 | 2.59 | 0.80 | 2.03 |
| 5.25 | 1.16 | 0.61 | 0.74 | 3.34 | 0.98 | 2.54 |
| 5.35 | 1.20 | 0.69 | 0.79 | 4.55 | 1.06 | 3.12 |
| 5.45 | 1.18 | 0.83 | 0.80 | 5.23 | 1.04 | 3.17 |
| 5.55 | 1.16 | 1.10 | 0.90 | 4.88 | 1.14 | 2.95 |
| 5.65 | 1.10 | 1.45 | 1.10 | 3.96 | 1.02 | 2.35 |
| 5.75 | 1.00 | 1.65 | 1.41 | 2.59 | 0.87 | 1.79 |
| 5.85 | 0.96 | 1.53 | 1.51 | 1.47 | 0.71 | 1.29 |
| 5.95 | 0.89 | 1.11 | 1.30 | 0.47 | 0.63 | 0.78 |

At 850 K:

| r (Å) | F–F | F–Co | F–Mo | Co–Co | Co–Mo | Mo–Mo |
| --- | --- | --- | --- | --- | --- | --- |
| 1.75 | 0 | 0.14 | 0.29 | 0 | 0 | 0 |
| 1.85 | 0 | 1.97 | 4.57 | 0 | 0 | 0 |
| 1.95 | 0 | 5.65 | 9.67 | 0 | 0 | 0 |
| 2.05 | 0.01 | 6.21 | 6.64 | 0 | 0 | 0 |
| 2.15 | 0.10 | 3.82 | 2.12 | 0 | 0 | 0 |
| 2.25 | 0.43 | 1.84 | 0.48 | 0 | 0 | 0 |
| 2.35 | 0.92 | 0.76 | 0.12 | 0 | 0 | 0 |
| 2.45 | 1.47 | 0.34 | 0.03 | 0 | 0 | 0 |
| 2.55 | 1.97 | 0.14 | 0.03 | 0 | 0 | 0 |
| 2.65 | 2.37 | 0.11 | 0.03 | 0 | 0 | 0 |
| 2.75 | 2.45 | 0.08 | 0.04 | 0 | 0 | 0 |
| 2.85 | 2.17 | 0.07 | 0.06 | 0 | 0 | 0 |
| 2.95 | 1.78 | 0.10 | 0.09 | 0 | 0 | 0 |
| 3.05 | 1.28 | 0.07 | 0.09 | 0 | 0 | 0 |
| 3.15 | 0.91 | 0.09 | 0.11 | 0 | 0.04 | 0 |
| 3.25 | 0.73 | 0.14 | 0.17 | 0 | 0.13 | 0.01 |
| 3.35 | 0.62 | 0.16 | 0.18 | 0 | 0.19 | 0.05 |
| 3.45 | 0.56 | 0.21 | 0.22 | 0 | 0.29 | 0.15 |
| 3.55 | 0.53 | 0.28 | 0.25 | 0 | 0.46 | 0.29 |
| 3.65 | 0.58 | 0.45 | 0.37 | 0 | 1.23 | 0.58 |
| 3.75 | 0.73 | 0.66 | 0.57 | 0 | 3.63 | 1.24 |
| 3.85 | 0.90 | 0.88 | 0.81 | 0 | 7.37 | 2.71 |
| 3.95 | 0.95 | 1.25 | 1.19 | 0 | 8.24 | 3.11 |
| 4.05 | 0.96 | 1.60 | 1.54 | 0 | 4.99 | 2.45 |
| 4.15 | 0.89 | 1.97 | 1.74 | 0 | 2.16 | 0.97 |
| 4.25 | 0.86 | 2.09 | 2.04 | 0 | 0.68 | 0.26 |
| 4.35 | 0.91 | 2.12 | 2.16 | 0 | 0.27 | 0.07 |
| 4.45 | 0.96 | 2.06 | 2.12 | 0.01 | 0.09 | 0.01 |
| 4.55 | 1.03 | 1.90 | 1.84 | 0 | 0.05 | 0.01 |
| 4.65 | 1.07 | 1.56 | 1.54 | 0.01 | 0.05 | 0.01 |
| 4.75 | 1.11 | 1.16 | 1.18 | 0.06 | 0.07 | 0.02 |
| 4.85 | 1.11 | 0.81 | 0.84 | 0.09 | 0.13 | 0.03 |
| 4.95 | 1.12 | 0.62 | 0.59 | 0.38 | 0.23 | 0.14 |
| 5.05 | 1.14 | 0.49 | 0.48 | 0.80 | 0.40 | 0.36 |
| 5.15 | 1.14 | 0.43 | 0.47 | 1.39 | 0.57 | 1.02 |
| 5.25 | 1.12 | 0.49 | 0.54 | 2.74 | 0.76 | 1.91 |
| 5.35 | 1.10 | 0.59 | 0.62 | 4.23 | 1.05 | 3.24 |
| 5.45 | 1.08 | 0.75 | 0.76 | 4.99 | 1.32 | 4.11 |
| 5.55 | 1.04 | 0.92 | 0.95 | 5.89 | 1.35 | 4.16 |
| 5.65 | 1.02 | 1.26 | 1.13 | 4.82 | 1.34 | 3.69 |
| 5.75 | 1.00 | 1.60 | 1.40 | 3.65 | 1.10 | 2.54 |
| 5.85 | 0.98 | 1.78 | 1.65 | 2.31 | 0.81 | 1.58 |
| 5.95 | 0.96 | 1.57 | 1.69 | 1.12 | 0.49 | 0.73 |

At 1100 K:

| r (Å) | F–F | F–Co | F–Mo | Co–Co | Co–Mo | Mo–Mo |
| --- | --- | --- | --- | --- | --- | --- |
| 1.65 | 0 | 0.01 | 0 | 0 | 0 | 0 |
| 1.75 | 0 | 0.34 | 0.54 | 0 | 0 | 0 |
| 1.85 | 0 | 2.34 | 4.61 | 0 | 0 | 0 |
| 1.95 | 0 | 5.22 | 9.07 | 0 | 0 | 0 |
| 2.05 | 0.04 | 5.08 | 6.30 | 0 | 0 | 0 |
| 2.15 | 0.17 | 3.51 | 2.47 | 0 | 0 | 0 |
| 2.25 | 0.53 | 2.13 | 0.71 | 0 | 0 | 0 |
| 2.35 | 1.04 | 1.01 | 0.22 | 0 | 0 | 0 |
| 2.45 | 1.54 | 0.61 | 0.09 | 0 | 0 | 0 |
| 2.55 | 1.89 | 0.34 | 0.06 | 0 | 0 | 0 |
| 2.65 | 2.15 | 0.22 | 0.07 | 0 | 0 | 0 |
| 2.75 | 2.20 | 0.15 | 0.04 | 0 | 0 | 0 |
| 2.85 | 2.00 | 0.12 | 0.06 | 0 | 0 | 0 |
| 2.95 | 1.69 | 0.12 | 0.07 | 0 | 0.01 | 0 |
| 3.05 | 1.32 | 0.14 | 0.10 | 0 | 0.01 | 0 |
| 3.15 | 1.03 | 0.13 | 0.11 | 0 | 0.03 | 0 |
| 3.25 | 0.84 | 0.16 | 0.13 | 0 | 0.15 | 0.04 |
| 3.35 | 0.66 | 0.21 | 0.17 | 0 | 0.32 | 0.08 |
| 3.45 | 0.60 | 0.27 | 0.22 | 0 | 0.36 | 0.23 |
| 3.55 | 0.58 | 0.35 | 0.31 | 0 | 0.59 | 0.38 |
| 3.65 | 0.63 | 0.47 | 0.41 | 0 | 1.52 | 0.58 |
| 3.75 | 0.76 | 0.70 | 0.56 | 0 | 3.35 | 1.20 |
| 3.85 | 0.92 | 0.88 | 0.81 | 0 | 6.33 | 2.12 |
| 3.95 | 0.94 | 1.16 | 1.11 | 0 | 6.98 | 2.88 |
| 4.05 | 0.93 | 1.49 | 1.42 | 0 | 5.12 | 2.46 |
| 4.15 | 0.90 | 1.75 | 1.68 | 0 | 2.73 | 1.13 |
| 4.25 | 0.88 | 2.02 | 1.96 | 0.01 | 1.24 | 0.46 |
| 4.35 | 0.91 | 1.98 | 2.03 | 0.01 | 0.67 | 0.18 |
| 4.45 | 0.94 | 1.96 | 2.01 | 0.07 | 0.29 | 0.09 |
| 4.55 | 1.00 | 1.78 | 1.84 | 0.03 | 0.15 | 0.03 |
| 4.65 | 1.03 | 1.54 | 1.56 | 0.05 | 0.12 | 0.06 |
| 4.75 | 1.12 | 1.23 | 1.25 | 0.13 | 0.13 | 0.04 |
| 4.85 | 1.12 | 0.93 | 0.98 | 0.28 | 0.15 | 0.11 |
| 4.95 | 1.11 | 0.79 | 0.71 | 0.52 | 0.21 | 0.27 |
| 5.05 | 1.11 | 0.61 | 0.59 | 0.93 | 0.35 | 0.57 |
| 5.15 | 1.11 | 0.55 | 0.56 | 1.86 | 0.55 | 0.99 |
| 5.25 | 1.10 | 0.56 | 0.55 | 2.59 | 0.76 | 1.81 |
| 5.35 | 1.09 | 0.70 | 0.63 | 3.64 | 1.07 | 2.68 |
| 5.45 | 1.07 | 0.79 | 0.77 | 4.03 | 1.21 | 3.33 |
| 5.55 | 1.02 | 0.94 | 0.90 | 4.53 | 1.27 | 3.78 |
| 5.65 | 1.02 | 1.16 | 1.09 | 4.49 | 1.26 | 3.81 |
| 5.75 | 1.01 | 1.40 | 1.28 | 3.64 | 1.05 | 2.85 |
| 5.85 | 0.98 | 1.49 | 1.48 | 2.61 | 0.85 | 1.89 |
| 5.95 | 0.97 | 1.44 | 1.56 | 1.70 | 0.56 | 1.06 |

At 1375 K:

| r (Å) | F–F | F–Co | F–Mo | Co–Co | Co–Mo | Mo–Mo |
| --- | --- | --- | --- | --- | --- | --- |
| 1.65 | 0 | 0.02 | 0.02 | 0 | 0 | 0 |
| 1.75 | 0 | 0.58 | 1.12 | 0 | 0 | 0 |
| 1.85 | 0 | 2.77 | 5.22 | 0 | 0 | 0 |
| 1.95 | 0 | 4.40 | 8.03 | 0 | 0 | 0 |
| 2.05 | 0.04 | 4.71 | 5.65 | 0 | 0 | 0 |
| 2.15 | 0.17 | 3.25 | 2.58 | 0 | 0 | 0 |
| 2.25 | 0.50 | 2.08 | 0.85 | 0 | 0 | 0 |
| 2.35 | 0.99 | 1.14 | 0.31 | 0 | 0 | 0.01 |
| 2.45 | 1.46 | 0.73 | 0.13 | 0 | 0 | 0 |
| 2.55 | 1.90 | 0.44 | 0.06 | 0 | 0 | 0.01 |
| 2.65 | 2.12 | 0.33 | 0.07 | 0 | 0 | 0 |
| 2.75 | 2.11 | 0.25 | 0.08 | 0 | 0 | 0.01 |
| 2.85 | 1.97 | 0.22 | 0.08 | 0 | 0.01 | 0.01 |
| 2.95 | 1.71 | 0.17 | 0.09 | 0 | 0.04 | 0 |
| 3.05 | 1.37 | 0.18 | 0.13 | 0 | 0.07 | 0.03 |
| 3.15 | 1.14 | 0.20 | 0.16 | 0 | 0.18 | 0.02 |
| 3.25 | 0.86 | 0.23 | 0.20 | 0 | 0.25 | 0.07 |
| 3.35 | 0.74 | 0.27 | 0.27 | 0.02 | 0.35 | 0.11 |
| 3.45 | 0.64 | 0.35 | 0.33 | 0 | 0.47 | 0.21 |
| 3.55 | 0.61 | 0.42 | 0.43 | 0 | 1.14 | 0.48 |
| 3.65 | 0.65 | 0.56 | 0.54 | 0 | 1.98 | 0.74 |
| 3.75 | 0.76 | 0.74 | 0.70 | 0 | 3.64 | 1.27 |
| 3.85 | 0.88 | 0.95 | 0.83 | 0.04 | 5.39 | 1.99 |
| 3.95 | 0.90 | 1.14 | 1.06 | 0.03 | 5.64 | 1.91 |
| 4.05 | 0.90 | 1.35 | 1.35 | 0.01 | 4.63 | 1.85 |
| 4.15 | 0.88 | 1.58 | 1.52 | 0.04 | 3.15 | 1.11 |
| 4.25 | 0.87 | 1.81 | 1.68 | 0.08 | 1.61 | 0.62 |
| 4.35 | 0.91 | 1.86 | 1.78 | 0.06 | 0.89 | 0.25 |
| 4.45 | 0.92 | 1.81 | 1.81 | 0.12 | 0.56 | 0.26 |
| 4.55 | 0.97 | 1.72 | 1.66 | 0.09 | 0.43 | 0.23 |
| 4.65 | 1.02 | 1.52 | 1.47 | 0.18 | 0.31 | 0.27 |
| 4.75 | 1.06 | 1.27 | 1.35 | 0.41 | 0.32 | 0.28 |
| 4.85 | 1.11 | 1.07 | 1.05 | 0.58 | 0.24 | 0.32 |
| 4.95 | 1.09 | 0.87 | 0.91 | 0.76 | 0.34 | 0.45 |
| 5.05 | 1.12 | 0.76 | 0.78 | 1.31 | 0.37 | 0.80 |
| 5.15 | 1.13 | 0.66 | 0.67 | 1.44 | 0.59 | 1.16 |
| 5.25 | 1.12 | 0.65 | 0.68 | 2.19 | 0.68 | 1.83 |
| 5.35 | 1.12 | 0.72 | 0.71 | 2.77 | 0.79 | 2.23 |
| 5.45 | 1.09 | 0.75 | 0.81 | 3.30 | 0.88 | 2.89 |
| 5.55 | 1.05 | 0.92 | 0.90 | 3.99 | 0.91 | 3.02 |
| 5.65 | 1.03 | 1.10 | 1.02 | 3.59 | 0.94 | 3.18 |
| 5.75 | 1.00 | 1.23 | 1.16 | 3.62 | 0.83 | 2.70 |
| 5.85 | 0.98 | 1.29 | 1.27 | 2.85 | 0.77 | 2.10 |
| 5.95 | 0.96 | 1.29 | 1.31 | 2.03 | 0.60 | 1.59 |

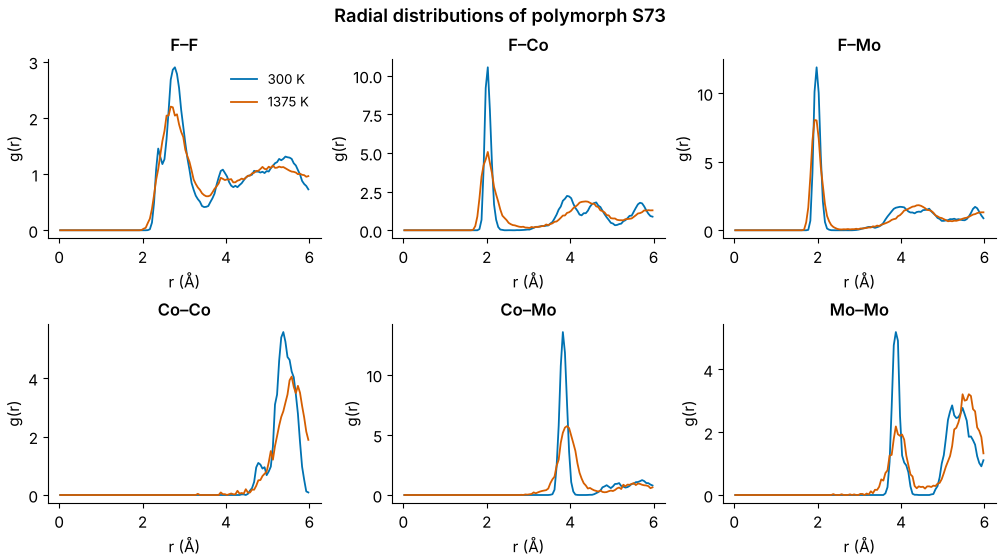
The radial distribution of each pair of elements in polymorph S73, at 300 and 1375 K.

The number of neighbours is the integral of 4πr²ρ g(r) out to the minimum after the first peak, on the finer steps. A peak under 0.8 doesn't count, and a pair is left out unless g(r), smoothed, then falls to under 1 and under 0.6 of the peak within the range gathered.

| T (K) | Pair | Peak (Å) | Height | Minimum (Å) | Of the second round the first | Of the first round the second |
| --- | --- | --- | --- | --- | --- | --- |
| 300 | F–F | 2.78 | 2.9 | 3.55 | 10.82 | 10.82 |
| 575 | F–F | 2.73 | 2.6 | 3.55 | 10.46 | 10.46 |
| 850 | F–F | 2.78 | 2.5 | 3.55 | 9.72 | 9.72 |
| 1100 | F–F | 2.73 | 2.2 | 3.55 | 9.58 | 9.58 |
| 1375 | F–F | 2.68 | 2.2 | 3.55 | 9.50 | 9.50 |
| 300 | F–Co | 2.02 | 10.5 | 2.60 | 0.69 | 6.00 |
| 575 | F–Co | 2.02 | 7.9 | 2.70 | 0.70 | 6.03 |
| 850 | F–Co | 2.02 | 6.5 | 3.10 | 0.72 | 6.28 |
| 1100 | F–Co | 1.98 | 5.5 | 2.90 | 0.71 | 6.18 |
| 1375 | F–Co | 2.02 | 5.1 | 3.05 | 0.72 | 6.24 |
| 300 | F–Mo | 1.98 | 11.9 | 2.55 | 1.27 | 6.60 |
| 575 | F–Mo | 1.98 | 11.1 | 2.60 | 1.25 | 6.52 |
| 850 | F–Mo | 1.98 | 10.1 | 2.60 | 1.24 | 6.43 |
| 1100 | F–Mo | 1.98 | 9.4 | 2.80 | 1.24 | 6.46 |
| 1375 | F–Mo | 1.93 | 8.0 | 2.60 | 1.20 | 6.22 |
| 300 | Co–Mo | 3.83 | 13.5 | 4.35 | 6.00 | 3.60 |
| 575 | Co–Mo | 3.88 | 9.9 | 4.45 | 6.00 | 3.60 |
| 850 | Co–Mo | 3.93 | 8.7 | 4.60 | 5.99 | 3.59 |
| 1100 | Co–Mo | 3.93 | 7.3 | 4.65 | 5.97 | 3.58 |
| 1375 | Co–Mo | 3.93 | 5.7 | 4.85 | 6.15 | 3.69 |
| 300 | Mo–Mo | 3.88 | 5.2 | 4.55 | 2.80 | 2.80 |
| 575 | Mo–Mo | 3.88 | 3.9 | 4.50 | 2.56 | 2.56 |
| 850 | Mo–Mo | 3.93 | 3.2 | 4.60 | 2.40 | 2.40 |
| 1100 | Mo–Mo | 3.93 | 3.1 | 4.60 | 2.37 | 2.37 |
| 1375 | Mo–Mo | 3.88 | 2.2 | 4.60 | 2.19 | 2.19 |

### Vibrational spectra

Each element's spectrum is the power of the Fourier transform of its velocities, in overlapping windows of 4 ps, with the frequencies corrected for the time step. For comparison the 816 harmonic modes of the same box were found at 0 K by finite displacements, up to 21.2 THz, and none is imaginary beyond 0.3i THz. The difference between the two is from expansion and anharmonic motion.

The spectrum of F in 1/THz, smoothed by a Gaussian of σ = 0.30 THz, up to 24.2 THz and without the empty rows:

| THz | Harmonic | 300 K | 575 K | 850 K | 1100 K | 1375 K |
| --- | --- | --- | --- | --- | --- | --- |
| 0.25 | 0.002 | 0.001 | 0.003 | 0.007 | 0.009 | 0.009 |
| 0.75 | 0.007 | 0.006 | 0.009 | 0.019 | 0.022 | 0.022 |
| 1.25 | 0.022 | 0.021 | 0.022 | 0.036 | 0.039 | 0.041 |
| 1.75 | 0.028 | 0.031 | 0.037 | 0.047 | 0.053 | 0.058 |
| 2.25 | 0.043 | 0.046 | 0.054 | 0.066 | 0.069 | 0.070 |
| 2.75 | 0.065 | 0.070 | 0.072 | 0.082 | 0.080 | 0.078 |
| 3.25 | 0.083 | 0.081 | 0.081 | 0.073 | 0.076 | 0.077 |
| 3.75 | 0.084 | 0.080 | 0.079 | 0.072 | 0.075 | 0.074 |
| 4.25 | 0.072 | 0.081 | 0.080 | 0.077 | 0.077 | 0.077 |
| 4.75 | 0.074 | 0.082 | 0.083 | 0.088 | 0.085 | 0.086 |
| 5.25 | 0.080 | 0.085 | 0.088 | 0.102 | 0.093 | 0.092 |
| 5.75 | 0.082 | 0.089 | 0.090 | 0.102 | 0.093 | 0.092 |
| 6.25 | 0.083 | 0.093 | 0.095 | 0.093 | 0.090 | 0.090 |
| 6.75 | 0.078 | 0.087 | 0.089 | 0.086 | 0.087 | 0.089 |
| 7.25 | 0.071 | 0.079 | 0.076 | 0.081 | 0.082 | 0.085 |
| 7.75 | 0.076 | 0.073 | 0.072 | 0.073 | 0.075 | 0.073 |
| 8.25 | 0.076 | 0.073 | 0.069 | 0.060 | 0.062 | 0.061 |
| 8.75 | 0.078 | 0.065 | 0.060 | 0.048 | 0.050 | 0.051 |
| 9.25 | 0.072 | 0.055 | 0.051 | 0.042 | 0.043 | 0.044 |
| 9.75 | 0.052 | 0.047 | 0.045 | 0.038 | 0.038 | 0.039 |
| 10.25 | 0.044 | 0.040 | 0.042 | 0.034 | 0.035 | 0.034 |
| 10.75 | 0.036 | 0.039 | 0.037 | 0.031 | 0.033 | 0.031 |
| 11.25 | 0.026 | 0.037 | 0.032 | 0.029 | 0.030 | 0.030 |
| 11.75 | 0.023 | 0.027 | 0.028 | 0.027 | 0.029 | 0.030 |
| 12.25 | 0.014 | 0.026 | 0.028 | 0.026 | 0.030 | 0.030 |
| 12.75 | 0.027 | 0.031 | 0.027 | 0.028 | 0.032 | 0.032 |
| 13.25 | 0.016 | 0.031 | 0.028 | 0.030 | 0.033 | 0.035 |
| 13.75 | 0.031 | 0.034 | 0.030 | 0.035 | 0.037 | 0.038 |
| 14.25 | 0.049 | 0.036 | 0.035 | 0.039 | 0.040 | 0.040 |
| 14.75 | 0.047 | 0.040 | 0.040 | 0.043 | 0.043 | 0.040 |
| 15.25 | 0.048 | 0.046 | 0.046 | 0.045 | 0.045 | 0.040 |
| 15.75 | 0.066 | 0.052 | 0.049 | 0.045 | 0.044 | 0.037 |
| 16.25 | 0.060 | 0.052 | 0.049 | 0.044 | 0.040 | 0.033 |
| 16.75 | 0.049 | 0.043 | 0.046 | 0.042 | 0.034 | 0.029 |
| 17.25 | 0.046 | 0.041 | 0.041 | 0.034 | 0.030 | 0.026 |
| 17.75 | 0.035 | 0.037 | 0.035 | 0.028 | 0.026 | 0.024 |
| 18.25 | 0.036 | 0.030 | 0.029 | 0.025 | 0.023 | 0.023 |
| 18.75 | 0.033 | 0.024 | 0.025 | 0.025 | 0.021 | 0.021 |
| 19.25 | 0.025 | 0.027 | 0.025 | 0.023 | 0.019 | 0.020 |
| 19.75 | 0.024 | 0.028 | 0.023 | 0.019 | 0.016 | 0.018 |
| 20.25 | 0.016 | 0.015 | 0.016 | 0.014 | 0.012 | 0.015 |
| 20.75 | 0.011 | 0.005 | 0.008 | 0.009 | 0.009 | 0.012 |
| 21.25 | 0.005 | 0.003 | 0.005 | 0.006 | 0.007 | 0.009 |
| 21.75 | 0.000 | 0.002 | 0.003 | 0.004 | 0.005 | 0.007 |
| 22.25 | 0.000 | 0.001 | 0.002 | 0.003 | 0.004 | 0.005 |
| 22.75 | 0.000 | 0.001 | 0.002 | 0.003 | 0.003 | 0.004 |
| 23.25 | 0.000 | 0.001 | 0.002 | 0.002 | 0.003 | 0.003 |
| 23.75 | 0.000 | 0.001 | 0.001 | 0.002 | 0.002 | 0.003 |
| 24.25 | 0.000 | 0.001 | 0.001 | 0.001 | 0.002 | 0.002 |

The spectrum of Co in 1/THz, smoothed by a Gaussian of σ = 0.30 THz, up to 24.2 THz and without the empty rows:

| THz | Harmonic | 300 K | 575 K | 850 K | 1100 K | 1375 K |
| --- | --- | --- | --- | --- | --- | --- |
| 0.25 | 0.007 | 0.001 | 0.002 | 0.003 | 0.006 | 0.010 |
| 0.75 | 0.011 | 0.013 | 0.013 | 0.021 | 0.028 | 0.037 |
| 1.25 | 0.040 | 0.049 | 0.040 | 0.058 | 0.065 | 0.079 |
| 1.75 | 0.056 | 0.065 | 0.064 | 0.074 | 0.091 | 0.111 |
| 2.25 | 0.062 | 0.068 | 0.075 | 0.081 | 0.097 | 0.116 |
| 2.75 | 0.076 | 0.077 | 0.076 | 0.077 | 0.094 | 0.115 |
| 3.25 | 0.082 | 0.075 | 0.075 | 0.071 | 0.095 | 0.120 |
| 3.75 | 0.071 | 0.073 | 0.074 | 0.079 | 0.113 | 0.139 |
| 4.25 | 0.083 | 0.103 | 0.100 | 0.111 | 0.150 | 0.164 |
| 4.75 | 0.125 | 0.149 | 0.147 | 0.164 | 0.185 | 0.176 |
| 5.25 | 0.146 | 0.167 | 0.176 | 0.203 | 0.193 | 0.161 |
| 5.75 | 0.157 | 0.167 | 0.175 | 0.194 | 0.169 | 0.129 |
| 6.25 | 0.148 | 0.155 | 0.163 | 0.160 | 0.130 | 0.096 |
| 6.75 | 0.116 | 0.120 | 0.137 | 0.126 | 0.096 | 0.079 |
| 7.25 | 0.105 | 0.097 | 0.110 | 0.104 | 0.077 | 0.066 |
| 7.75 | 0.099 | 0.095 | 0.096 | 0.087 | 0.068 | 0.059 |
| 8.25 | 0.095 | 0.103 | 0.090 | 0.072 | 0.060 | 0.054 |
| 8.75 | 0.123 | 0.096 | 0.079 | 0.064 | 0.052 | 0.048 |
| 9.25 | 0.122 | 0.087 | 0.070 | 0.054 | 0.043 | 0.041 |
| 9.75 | 0.085 | 0.071 | 0.058 | 0.043 | 0.034 | 0.034 |
| 10.25 | 0.069 | 0.051 | 0.045 | 0.033 | 0.028 | 0.027 |
| 10.75 | 0.060 | 0.037 | 0.032 | 0.024 | 0.022 | 0.021 |
| 11.25 | 0.022 | 0.024 | 0.022 | 0.017 | 0.016 | 0.017 |
| 11.75 | 0.009 | 0.014 | 0.016 | 0.013 | 0.013 | 0.014 |
| 12.25 | 0.003 | 0.008 | 0.011 | 0.010 | 0.010 | 0.011 |
| 12.75 | 0.001 | 0.005 | 0.008 | 0.008 | 0.008 | 0.009 |
| 13.25 | 0.000 | 0.004 | 0.006 | 0.006 | 0.007 | 0.008 |
| 13.75 | 0.000 | 0.003 | 0.005 | 0.005 | 0.006 | 0.007 |
| 14.25 | 0.002 | 0.002 | 0.004 | 0.004 | 0.005 | 0.006 |
| 14.75 | 0.001 | 0.002 | 0.003 | 0.004 | 0.004 | 0.005 |
| 15.25 | 0.001 | 0.002 | 0.003 | 0.003 | 0.004 | 0.005 |
| 15.75 | 0.002 | 0.002 | 0.003 | 0.003 | 0.004 | 0.004 |
| 16.25 | 0.002 | 0.003 | 0.003 | 0.003 | 0.003 | 0.004 |
| 16.75 | 0.002 | 0.002 | 0.003 | 0.003 | 0.003 | 0.003 |
| 17.25 | 0.003 | 0.003 | 0.003 | 0.002 | 0.003 | 0.003 |
| 17.75 | 0.002 | 0.002 | 0.003 | 0.002 | 0.002 | 0.003 |
| 18.25 | 0.002 | 0.002 | 0.002 | 0.002 | 0.002 | 0.002 |
| 18.75 | 0.003 | 0.001 | 0.001 | 0.001 | 0.002 | 0.002 |
| 19.25 | 0.001 | 0.001 | 0.001 | 0.001 | 0.002 | 0.002 |
| 19.75 | 0.000 | 0.001 | 0.001 | 0.001 | 0.001 | 0.002 |
| 20.25 | 0.000 | 0.000 | 0.001 | 0.001 | 0.001 | 0.001 |
| 20.75 | 0.000 | 0.000 | 0.001 | 0.001 | 0.001 | 0.001 |
| 21.25 | 0.000 | 0.000 | 0.001 | 0.001 | 0.001 | 0.001 |
| 21.75 | 0.000 | 0.000 | 0.000 | 0.001 | 0.001 | 0.001 |
| 22.25 | 0.000 | 0.000 | 0.000 | 0.001 | 0.001 | 0.001 |
| 22.75 | 0.000 | 0.000 | 0.000 | 0.000 | 0.001 | 0.001 |
| 23.25 | 0.000 | 0.000 | 0.000 | 0.000 | 0.001 | 0.001 |
| 23.75 | 0.000 | 0.000 | 0.000 | 0.000 | 0.001 | 0.001 |
| 24.25 | 0.000 | 0.000 | 0.000 | 0.000 | 0.000 | 0.001 |

The spectrum of Mo in 1/THz, smoothed by a Gaussian of σ = 0.30 THz, up to 24.2 THz and without the empty rows:

| THz | Harmonic | 300 K | 575 K | 850 K | 1100 K | 1375 K |
| --- | --- | --- | --- | --- | --- | --- |
| 0.25 | 0.011 | 0.002 | 0.003 | 0.006 | 0.008 | 0.014 |
| 0.75 | 0.020 | 0.022 | 0.021 | 0.032 | 0.038 | 0.051 |
| 1.25 | 0.062 | 0.072 | 0.060 | 0.077 | 0.084 | 0.096 |
| 1.75 | 0.072 | 0.080 | 0.087 | 0.090 | 0.110 | 0.119 |
| 2.25 | 0.077 | 0.082 | 0.094 | 0.098 | 0.110 | 0.119 |
| 2.75 | 0.094 | 0.099 | 0.100 | 0.100 | 0.100 | 0.112 |
| 3.25 | 0.105 | 0.107 | 0.101 | 0.090 | 0.092 | 0.099 |
| 3.75 | 0.093 | 0.098 | 0.092 | 0.085 | 0.083 | 0.082 |
| 4.25 | 0.079 | 0.080 | 0.084 | 0.078 | 0.073 | 0.070 |
| 4.75 | 0.077 | 0.073 | 0.071 | 0.067 | 0.066 | 0.063 |
| 5.25 | 0.074 | 0.069 | 0.065 | 0.064 | 0.061 | 0.060 |
| 5.75 | 0.069 | 0.066 | 0.066 | 0.066 | 0.063 | 0.062 |
| 6.25 | 0.070 | 0.066 | 0.069 | 0.071 | 0.066 | 0.069 |
| 6.75 | 0.058 | 0.063 | 0.069 | 0.075 | 0.071 | 0.075 |
| 7.25 | 0.050 | 0.065 | 0.069 | 0.079 | 0.080 | 0.080 |
| 7.75 | 0.055 | 0.064 | 0.071 | 0.083 | 0.086 | 0.079 |
| 8.25 | 0.061 | 0.070 | 0.074 | 0.081 | 0.084 | 0.073 |
| 8.75 | 0.068 | 0.069 | 0.073 | 0.075 | 0.074 | 0.062 |
| 9.25 | 0.076 | 0.074 | 0.071 | 0.069 | 0.064 | 0.054 |
| 9.75 | 0.074 | 0.076 | 0.067 | 0.063 | 0.056 | 0.045 |
| 10.25 | 0.075 | 0.066 | 0.059 | 0.053 | 0.046 | 0.036 |
| 10.75 | 0.068 | 0.055 | 0.044 | 0.040 | 0.036 | 0.030 |
| 11.25 | 0.050 | 0.043 | 0.031 | 0.030 | 0.028 | 0.025 |
| 11.75 | 0.030 | 0.026 | 0.024 | 0.023 | 0.023 | 0.022 |
| 12.25 | 0.008 | 0.015 | 0.020 | 0.019 | 0.021 | 0.021 |
| 12.75 | 0.007 | 0.013 | 0.018 | 0.018 | 0.020 | 0.021 |
| 13.25 | 0.006 | 0.014 | 0.017 | 0.019 | 0.021 | 0.022 |
| 13.75 | 0.016 | 0.019 | 0.020 | 0.021 | 0.023 | 0.025 |
| 14.25 | 0.025 | 0.023 | 0.024 | 0.026 | 0.026 | 0.026 |
| 14.75 | 0.032 | 0.031 | 0.030 | 0.030 | 0.029 | 0.027 |
| 15.25 | 0.042 | 0.039 | 0.037 | 0.033 | 0.032 | 0.027 |
| 15.75 | 0.053 | 0.045 | 0.040 | 0.034 | 0.031 | 0.026 |
| 16.25 | 0.047 | 0.044 | 0.038 | 0.033 | 0.028 | 0.023 |
| 16.75 | 0.041 | 0.034 | 0.035 | 0.030 | 0.024 | 0.020 |
| 17.25 | 0.034 | 0.028 | 0.029 | 0.023 | 0.020 | 0.018 |
| 17.75 | 0.020 | 0.020 | 0.021 | 0.018 | 0.017 | 0.017 |
| 18.25 | 0.016 | 0.012 | 0.017 | 0.016 | 0.016 | 0.016 |
| 18.75 | 0.011 | 0.011 | 0.016 | 0.017 | 0.015 | 0.017 |
| 19.25 | 0.016 | 0.018 | 0.018 | 0.016 | 0.015 | 0.016 |
| 19.75 | 0.021 | 0.022 | 0.018 | 0.014 | 0.013 | 0.015 |
| 20.25 | 0.012 | 0.012 | 0.013 | 0.011 | 0.010 | 0.013 |
| 20.75 | 0.009 | 0.004 | 0.006 | 0.007 | 0.007 | 0.010 |
| 21.25 | 0.005 | 0.002 | 0.003 | 0.004 | 0.005 | 0.008 |
| 21.75 | 0.001 | 0.001 | 0.002 | 0.003 | 0.003 | 0.006 |
| 22.25 | 0.000 | 0.001 | 0.001 | 0.002 | 0.003 | 0.004 |
| 22.75 | 0.000 | 0.001 | 0.001 | 0.002 | 0.002 | 0.003 |
| 23.25 | 0.000 | 0.000 | 0.001 | 0.001 | 0.002 | 0.002 |
| 23.75 | 0.000 | 0.000 | 0.001 | 0.001 | 0.001 | 0.002 |
| 24.25 | 0.000 | 0.000 | 0.001 | 0.001 | 0.001 | 0.002 |

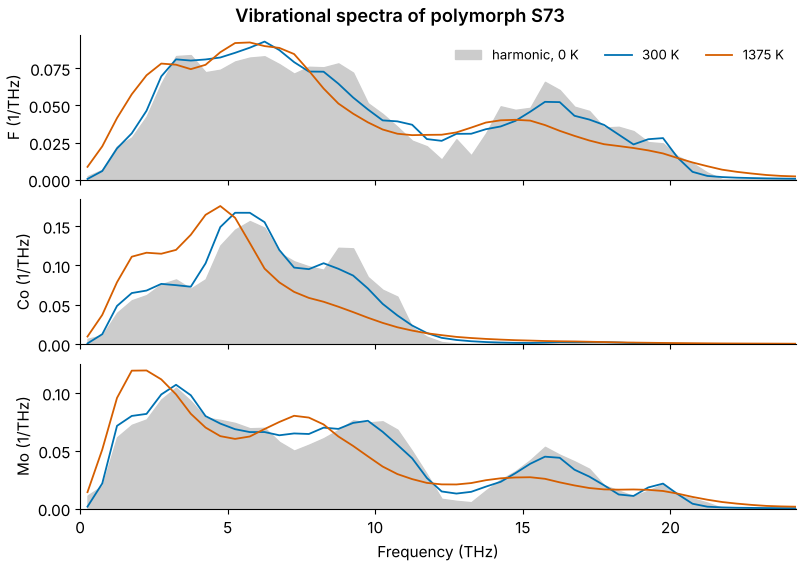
Each element's vibrational spectrum in polymorph S73, from its velocities at 300 and 1375 K, over the harmonic spectrum of the same box at 0 K (grey). Each curve has an area of 1.

Each element's mean frequency is the first moment of its spectrum before smoothing, from 0.2 THz to a quarter above the highest harmonic mode. Broad tails count in it, so it can rise while the peaks fall. The table has it in THz, with the error from the scatter between parts of the run, and its change from the harmonic one.

| Element | Harmonic | 300 K | 575 K | 850 K | 1100 K | 1375 K |
| --- | --- | --- | --- | --- | --- | --- |
| F | 9.49 | 9.27 ± 0.03 (−2.3%) | 9.19 ± 0.02 (−3.1%) | 8.86 ± 0.04 (−6.6%) | 8.73 ± 0.02 (−8.0%) | 8.70 ± 0.04 (−8.3%) |
| Co | 6.41 | 6.24 ± 0.05 (−2.6%) | 6.24 ± 0.05 (−2.6%) | 5.94 ± 0.02 (−7.4%) | 5.61 ± 0.05 (−12.5%) | 5.38 ± 0.06 (−16.0%) |
| Mo | 8.17 | 8.01 ± 0.09 (−1.9%) | 8.04 ± 0.06 (−1.5%) | 7.82 ± 0.08 (−4.2%) | 7.60 ± 0.04 (−6.9%) | 7.42 ± 0.08 (−9.2%) |

In the heating the potential warned, for 57% of the configurations, that its answers are less reliable.

In the runs beside the melt the potential warned, for 3% of the configurations, that its answers are less reliable.

In the runs at fixed temperatures the potential warned, for 63% of the configurations, that its answers are less reliable.

